# Simulated properties of Cd5Bi6PbO18F6, polymorph F2

The nominal charges in Cd5Bi6PbO18F6 are Cd +2, Bi +5, Pb +2, O -2 and F -1. A structure search gave the polymorphs and their orderings their names. “The learned potential” is the interatomic potential of that search. Our DFT code, like VASP, is a plane-wave DFT code. r²SCAN+EpsX is a hybrid whose share of exact exchange is set by the crystal's calculated ε∞. These logs supplement a report on the compound, whose other calculations supply the inputs that aren't derived here.

F2-1, one ordering of polymorph F2, as relaxed in r²SCAN+rVV10 with no U, in fractional coordinates:
P1; a 5.563, b 7.634, c 12.893, α 93.0, β 100.4, γ 93.1
Cd 0.787 0.547 0.931
Cd 0.110 0.213 0.539
Cd 0.174 0.790 0.791
Cd 0.504 0.045 0.393
Cd 0.941 0.067 0.267
Bi 0.806 0.042 0.941
Bi 0.230 0.333 0.824
Bi 0.614 0.487 0.655
Bi 0.040 0.772 0.483
Bi 0.394 0.267 0.093
Bi 0.290 0.814 0.106
Pb 0.668 0.020 0.666
O 0.360 0.941 0.538
O 0.932 0.490 0.777
O 0.032 0.791 0.946
O 0.903 0.812 0.633
O 0.550 0.288 0.933
O 0.747 0.243 0.585
O 0.551 0.924 0.798
O 0.436 0.565 0.801
O 0.955 0.455 0.179
O 0.884 0.005 0.436
O 0.431 0.543 0.314
O 0.117 0.076 0.131
O 0.896 0.544 0.250
O 0.010 0.094 0.795
O 0.500 0.009 0.045
O 0.092 0.341 0.969
O 0.393 0.250 0.692
O 0.532 0.579 0.404
F 0.629 0.228 0.276
F 0.230 0.249 0.383
F 0.560 0.635 0.048
F 0.173 0.506 0.573
F 0.195 0.849 0.317
F 0.622 0.865 0.244
Cd has 5 or 6 O/F at 2.13–2.57 Å (uncounted ones from 2.50); Bi has 3 to 6 O/F at 2.09–2.68 Å (uncounted ones from 2.48); Pb has 6 O at 2.09–2.44 Å; O–O contacts of 1.21 Å.
By those neighbours, the Cd polyhedra share corners and edges with one another and form chains; the Bi polyhedra share corners and edges with one another and form isolated groups and chains; no two Pb share an anion. All the bonds between cations and anions together form isolated groups and a three-dimensional network.

F2-6, an ordering of polymorph F2, as relaxed in r²SCAN+rVV10 with no U, in fractional coordinates:
P1; a 5.533, b 7.520, c 13.023, α 91.9, β 100.3, γ 93.7
Cd 0.830 0.042 0.945
Cd 0.804 0.534 0.932
Cd 0.470 0.033 0.379
Cd 0.625 0.522 0.667
Cd 0.896 0.036 0.227
Bi 0.230 0.323 0.824
Bi 0.092 0.249 0.523
Bi 0.182 0.779 0.787
Bi 0.998 0.783 0.484
Bi 0.408 0.263 0.086
Bi 0.320 0.803 0.101
Pb 0.645 0.041 0.667
O 0.304 0.990 0.535
O 0.957 0.502 0.782
O 0.090 0.788 0.945
O 0.797 0.793 0.615
O 0.544 0.263 0.933
O 0.768 0.271 0.594
O 0.555 0.925 0.799
O 0.447 0.567 0.821
O 0.973 0.441 0.180
O 0.846 0.028 0.454
O 0.429 0.526 0.323
O 0.130 0.054 0.108
O 0.908 0.521 0.251
O 0.001 0.090 0.790
O 0.585 0.004 0.074
O 0.092 0.330 0.969
O 0.357 0.260 0.683
O 0.497 0.547 0.416
F 0.631 0.217 0.274
F 0.173 0.216 0.343
F 0.625 0.632 0.058
F 0.259 0.623 0.605
F 0.149 0.843 0.315
F 0.620 0.836 0.271
Cd has 6 or 7 O/F at 2.14–2.50 Å; Bi has 4 to 6 O/F at 2.08–2.61 Å (uncounted ones from 2.47); Pb has 6 O at 2.08–2.40 Å; O–O contacts of 1.21 Å.
By those neighbours, the Cd polyhedra share corners and edges with one another and form sheets; the Bi polyhedra share corners and edges with one another and form chains; no two Pb share an anion. All the bonds between cations and anions together form isolated groups and a three-dimensional network.

A calculation below may use another cell or other axes, or relax the structure again.

## Magnetism of Cd5Bi6PbO18F6, polymorph F2

These runs are our DFT code's, and start from VASP's structure. Unless another functional is named they are based on r²SCAN, with a Hubbard U where the polymorph has one.

These runs look for the magnetic ground state. They fix a Hubbard U, try several fillings of the open shells, and go on to compare spin orders where there are any to compare.

Starting structure, polymorph F2 (state F2-1), as r²SCAN+rVV10 relaxed it
atoms  volume (Å³ an atom)
36     14.910

The state that goes on, after relaxation of the cell and atoms in r²SCAN+D4, polymorph F2
state    atoms  volume (Å³ an atom)  space group  E (eV)         gap (eV)  moments (μB)
start 1  36     15.007               P1           -142808.97338  1.101     O |m| 0.00 to 0.60

The primitive cell to which the supercells and wavevectors below refer, and its spins, polymorph F2
a =   5.5593  -0.0117  -0.0012  (Å; length 5.559)
b =  -0.3962   7.6554  -0.0175  (Å; length 7.666)
c =  -2.3133  -0.7404  12.6982  (Å; length 12.928)
element  fractional position   moment (μB)
O        0.9601 0.4592 0.1789  +0.53
O        0.4368 0.5426 0.3154  +0.60

Collinear spin orders in r²SCAN, polymorph F2, with each oxygen molecule as one spin at its centre: the lowest 14 of 19, each against parallel spins in its own supercell (rows of the matrix on the primitive cell)
supercell    spins  above parallel (meV a primitive cell)  gap (eV)
101/011/002  uddu   -7.006                                 1.26
110/020/001  uddu   -7.003                                 1.26
101/010/002  uddu   -6.983                                 1.27
200/010/001  uddu   -6.973                                 1.27
100/011/002  uddu   -4.200                                 1.24
100/020/001  uddu   -4.198                                 1.25
100/010/002  uddu   -4.197                                 1.26
100/010/001  ud     -4.195                                 1.25
101/010/002  uuud   -2.115                                 1.15
101/011/002  uuud   -2.113                                 1.15
100/011/002  uuud   -2.097                                 1.08
100/010/002  uuud   -2.097                                 1.10
100/011/002  uudd   -0.033                                 1.08
100/020/001  uudd   -0.032                                 1.09

The order that is called the lowest from here on, polymorph F2
uddu in 101/011/002

Heisenberg fit, E = −Σ J s·s′ over pairs of unit spins within 11.5 Å, polymorph F2: 19 orders, rms energy 4.062 meV, rms miss of an order that is left out 0.004 meV
pair  distance (Å)  pairs a cell  J (meV)         error (meV)
O–O   3.30–3.30     1             1.385           0.009
O–O   3.41–3.41     1             -3.475          0.010
O–O   5.56–5.56     2             -0.006          0.001
O–O   7.67–7.67     2             -0.003          0.001
O–O   7.89–7.89     1             0.001           0.009
O–O   8.12–8.12     1             -0.007          0.008
O–O   8.48–8.48     1             not determined
O–O   8.56–8.56     1             not determined
O–O   8.62–8.62     1             not determined
O–O   8.87–8.87     1             not determined
O–O   9.22–9.22     2             not determined
O–O   9.71–9.71     2             not determined
O–O   10.93–10.96   2             0.001           0.001
O–O   11.12–11.12   2             not determined
O–O   11.39–11.39   1             not determined
O–O   11.47–11.47   1             not determined

Our DFT code, HSE06, polymorph F2, the lowest order, run in supercell 101/011/002
Crystal: 72 atoms, lattice volume = 1080.535 Å³
Magnetization: 0.0000 μB (354.0000 up, 354.0000 down)
Absolute magnetization: 8.2472 μB (∫|ρ↑−ρ↓|, with the PAW one-centre terms)
E sigma→0 (E₀):  -285282.375729 eV

Our DFT code, HSE06, polymorph F2, a rival (ud in 100/010/001), run in supercell 101/011/002
Crystal: 72 atoms, lattice volume = 1080.535 Å³
Magnetization: 0.0000 μB (354.0000 up, 354.0000 down)
Absolute magnetization: 8.2499 μB (∫|ρ↑−ρ↓|, with the PAW one-centre terms)
E sigma→0 (E₀):  -285282.370456 eV

That rival above the lowest order, polymorph F2. It is the closest among the orders that fit one supercell with the lowest, kept their moments before the hybrid and differ from it in the fitted pairs' alignments. The hybrid's difference is rounded to a hundredth of a meV
functional  meV a primitive cell
r²SCAN      2.810
HSE06       2.640
other orders that lie below that rival in r²SCAN and weren't run in HSE06: 6, the nearest within 0.003 meV of the lowest

The lowest order after its own relaxation in r²SCAN+D4, polymorph F2. A supercell has its own k-mesh, so this energy doesn't compare with the primitive cell's
state         atoms  volume (Å³ an atom)  space group  E (eV)         gap (eV)  moments (μB)
lowest order  72     15.012               P1           -285617.96466  1.285     O |m| 0.00 to 0.60



Our DFT code, the lowest of the runs with spin–orbit coupling, polymorph F2. Fully relativistic potentials give this energy a zero of its own
Magnetization: |M| = 0.0000 μB,  M = (-0.0000, -0.0000, +0.0000) μB
E sigma→0 (E₀):  -285052.452498 eV

Our DFT code, high-frequency dielectric tensor by linear response in HSE06, polymorph F2, and the hybrid's share of exact exchange
  4.160   -0.021   -0.008
 -0.021    3.864   -0.009
 -0.008   -0.009    3.836
3 / trace = 3 / 11.860 = 0.253
Our DFT code warned that the k-mesh looks too coarse for this response.

On the structure relaxed in r2SCAN+EpsX+D4, polymorph F2 (72 atoms, P1, 14.734 Å³ an atom). The gaps are between the points of a coarse k-mesh, and so are upper limits
method and order                E (eV)         gap (eV)  net moment (μB)  moments (μB)
r2SCAN+EpsX+D4, lowest order    -285555.88994  3.744     0.0              O |m| 0.00 to 0.60
r2SCAN+EpsX+D4, parallel spins  -285555.88057  3.693     4.0              O |m| 0.00 to 0.60
HSE06+D4, lowest order          -285297.9552   2.68      0.0              O |m| 0.00 to 0.57
runs in which some moments turned over or changed size, to under a third, and which so ended in another state than they started in: that relaxation
the run started with parallel spins ended with some of them reversed
runs in which an O₂ molecule lost its spin, a fault of convergence that leaves the energy too high and can make the gap far too small: that relaxation

The lowest order's own cell after that relaxation, and its moments over 0.3 μB, polymorph F2. Some moments turned over or were lost in that relaxation, so this is no longer the lowest order
a =   5.1216   7.6229  -0.0190  (Å; length 9.184)
b =   5.8914  -7.6353   0.0135  (Å; length 9.644)
c =  -3.2107   0.7446 -12.6274  (Å; length 13.050)
element  fractional position   moment (μB)
O        0.3353 0.7910 0.6879  -0.60
O        0.3507 0.7707 0.5979  -0.53
O        0.1176 0.6589 0.8205  -0.53
O        0.8344 0.2902 0.6878  +0.60
O        0.0952 0.5520 0.7506  -0.60
O        0.8506 0.2703 0.5979  +0.53

### Limits

An order is the lowest only among the collinear ones that were tried, and on the one state of the open shells that they started from. Any temperature is for classical spins with fitted couplings. For an open f shell that isn't half filled, those leave out the shell's large anisotropy, and the temperature is no prediction.

## Charges and bonding of Cd5Bi6PbO18F6 in polymorph F2

Values are for ordering F2-1 (P1) alone. It stands for 93% of this polymorph's weight at 300 K, which includes any orderings that have no DFT of their own.

Bader's analysis divides space at the surfaces across which the electron density has no gradient, so that each nucleus has a basin. The basins were found in the density of all electrons, rebuilt from the projector-augmented waves, with the weights of Yu and Trinkle in critic2. The smooth valence density was then added up in them, since a grid can't resolve the cusps at the nuclei.

The cell has 36 atoms, and these vectors in Å, which fix the axes x, y and z and all fractional coordinates: a₁ = (5.5633, -0.0135, -0.0019); a₂ = (-0.3990, 7.6235, -0.0277); a₃ = (-2.3164, -0.7536, 12.6610). The density is that of r²SCAN+rVV10 in VASP at 600 eV, on a 3×3×2 mesh of k-points, and is tabulated on a grid of 80×120×192 points. No Hubbard U is added. The spins are in the lowest collinear order that was found for a cell of 36 atoms, with opposed sublattices.

```
       N       E                     dE             d eps       ncg     rms          rms(c)
DAV:   1     0.745155786576E+04    0.74516E+04   -0.16181E+05  9780   0.291E+03
DAV:   2     0.145757829020E+04   -0.59940E+04   -0.57232E+04  9104   0.115E+03
DAV:   3    -0.348392731029E+03   -0.18060E+04   -0.16997E+04 10872   0.634E+02
DAV:   4    -0.762407717541E+03   -0.41401E+03   -0.39563E+03 14126   0.331E+02
DAV:   5    -0.797283723794E+03   -0.34876E+02   -0.33873E+02 14464   0.115E+02
DAV:   6    -0.799234350490E+03   -0.19506E+01   -0.19197E+01 14592   0.235E+01    0.467E+01
DAV:   7    -0.678249164571E+03    0.12099E+03   -0.26851E+01 11360   0.706E+01    0.396E+01
DAV:   8    -0.671478613125E+03    0.67706E+01   -0.79607E+01 14968   0.514E+01    0.312E+01
DAV:   9    -0.672190418794E+03   -0.71181E+00   -0.10988E+01 12024   0.215E+01    0.221E+01
DAV:  10    -0.673609539056E+03   -0.14191E+01   -0.55177E+00 13808   0.181E+01    0.129E+01
DAV:  11    -0.672566078038E+03    0.10435E+01   -0.23610E+00 13504   0.150E+01    0.358E+00
DAV:  12    -0.672490519480E+03    0.75559E-01   -0.13805E+00 14864   0.701E+00    0.103E+00
DAV:  13    -0.672490277294E+03    0.24219E-03   -0.10888E-01 12864   0.183E+00    0.830E-01
DAV:  14    -0.672489868189E+03    0.40911E-03   -0.11547E-02 12936   0.756E-01    0.279E-01
DAV:  15    -0.672491589670E+03   -0.17215E-02   -0.63240E-03 14128   0.515E-01    0.204E-01
DAV:  16    -0.672491606028E+03   -0.16358E-04   -0.24185E-03 13112   0.376E-01    0.117E-01
DAV:  17    -0.672491721503E+03   -0.11548E-03   -0.46896E-04 12512   0.175E-01    0.544E-02
DAV:  18    -0.672491721594E+03   -0.90506E-07   -0.14315E-04 12704   0.792E-02    0.331E-02
DAV:  19    -0.672491709955E+03    0.11639E-04   -0.78715E-05 10088   0.102E-01    0.272E-02
DAV:  20    -0.672491705404E+03    0.45504E-05   -0.18916E-05  5864   0.414E-02
   1 F= -.67249171E+03 E0= -.67249171E+03  d E =-.662834E-11  mag=    -0.0000
```

This is critic2's table, with the atoms in order of atomic number. Volumes are in bohr³, each of 0.14818 Å³. The last column has the valence electrons in each basin, and the columns cp, ncp and mult, which label the sites, aren't used. Nor are Pop and Lap, the sums of the whole density and its Laplacian, which the cusps spoil.

```
* Integrated atomic properties
# Integrable properties 1 to 4
# Id   cp   ncp   Name  Z   mult     Volume            Pop             Lap          electrons
  1    1    1      O    8   --   9.65174663E+01  9.18502771E+00 -1.61670714E-02  7.18423313E+00
  2    2    2      O    8   --   8.81111932E+01  9.15375961E+00  8.18329315E-01  7.17930324E+00
  3    3    3      O    8   --   9.75287848E+01  9.20769695E+00 -3.43022917E+00  7.23052779E+00
  4    4    4      O    8   --   1.00215520E+02  9.14138949E+00  4.30613635E-01  7.17826231E+00
  5    5    5      O    8   --   8.85619493E+01  9.19419845E+00  7.12458671E-01  7.18073185E+00
  6    6    6      O    8   --   9.66646916E+01  9.13983169E+00 -7.29762961E-01  7.13312371E+00
  7    7    7      O    8   --   9.94162303E+01  9.20416775E+00  3.35189085E-01  7.12634211E+00
  8    8    8      O    8   --   8.79447220E+01  9.17102338E+00  5.08790194E-01  7.13768392E+00
  9    9    9      O    8   --   9.21707402E+01  8.03053370E+00 -9.92345943E-02  6.08099612E+00
  10   10   10     O    8   --   8.11530998E+01  9.16922140E+00 -2.28520783E-01  7.19315365E+00
  11   11   11     O    8   --   8.54279903E+01  7.92891118E+00  5.22820434E-02  5.96330483E+00
  12   12   12     O    8   --   9.66537836E+01  9.24573096E+00 -6.11816334E-01  7.23193071E+00
  13   13   13     O    8   --   9.34744627E+01  7.96435126E+00 -1.48129793E-02  5.96779951E+00
  14   14   14     O    8   --   9.23284595E+01  9.13172630E+00  6.28629161E-01  7.15135686E+00
  15   15   15     O    8   --   9.74921835E+01  9.25108422E+00  2.30307818E-01  7.20736626E+00
  16   16   16     O    8   --   9.28979584E+01  9.18515644E+00  2.94167782E-01  7.17908502E+00
  17   17   17     O    8   --   8.43132554E+01  9.14657803E+00  2.83488912E-01  7.15028208E+00
  18   18   18     O    8   --   1.00510044E+02  8.03280076E+00 -5.74284850E-02  6.08392296E+00
  19   19   19     F    9   --   9.60635199E+01  9.74497344E+00  3.34732270E-01  7.77442864E+00
  20   20   20     F    9   --   9.88188553E+01  9.71064872E+00 -3.28254575E-01  7.76188772E+00
  21   21   21     F    9   --   1.05017881E+02  9.81766644E+00 -5.73658245E-01  7.79356359E+00
  22   22   22     F    9   --   1.00446936E+02  9.87307604E+00 -4.69367130E-01  7.81065479E+00
  23   23   23     F    9   --   8.54679303E+01  9.77214699E+00 -3.14973314E-01  7.78179403E+00
  24   24   24     F    9   --   9.28933143E+01  9.82191643E+00  2.65463755E-01  7.77324087E+00
  25   25   25     Cd   48  --   1.00873278E+02  4.55582809E+01 -1.84196278E-01  1.06565986E+01
  26   26   26     Cd   48  --   1.02477148E+02  4.49079405E+01  4.89677431E-01  1.06473054E+01
  27   27   27     Cd   48  --   1.09473175E+02  5.16082017E+01 -4.29253674E-01  1.06731193E+01
  28   28   28     Cd   48  --   9.77478640E+01  4.47812432E+01 -7.88398516E-02  1.06068974E+01
  29   29   29     Cd   48  --   9.85642126E+01  4.65315001E+01  3.16478030E-01  1.06032316E+01
  30   30   30     Pb   82  --   1.00045419E+02  7.34217159E+01 -4.56559398E-02  1.39331725E+01
  31   31   31     Bi   83  --   1.21230315E+02  7.55050391E+01 -8.65223461E-02  1.50076657E+01
  32   32   32     Bi   83  --   9.07389306E+01  7.77406087E+01 -4.88310383E-01  1.44742299E+01
  33   33   33     Bi   83  --   1.36124009E+02  7.71892127E+01  1.78067356E-01  1.50422259E+01
  34   34   34     Bi   83  --   1.41474673E+02  7.77562849E+01  1.02740646E+00  1.50399341E+01
  35   35   35     Bi   83  --   1.36473435E+02  7.74092459E+01  6.32860469E-02  1.50601263E+01
  36   36   36     Bi   83  --   1.36901818E+02  7.62310138E+01  1.21763614E+00  1.50005213E+01
------------------------------------------------------------------------------------------------
  Sum                            3.62221525E+03  9.87863905E+02 -1.84270377E-11  3.28000004E+02
```

critic2 took 8.3 s, reading the grids included, with 16 threads (AMD EPYC).

The basins hold 328.000 of the cell's 328 valence electrons, and fill 536.76 of its 536.76 Å³. An atom's charge is the valence count that the calculation gives it, less the electrons N in its basin. Its radius is that of a sphere of the basin's volume.

The moments are sums of VASP's spin density in soft-edged spheres round the atoms, as large as can be without overlapping (radii O 0.55 Å). They miss the spin between the spheres, so they can lie below VASP's projected moments.

| Site | Atoms | Fractional position | Valence | N | Charge (e) | Volume (Å³) | Radius (Å) | Moment in a sphere (μB) |
| --- | --- | --- | --- | --- | --- | --- | --- | --- |
| Cd1 | 1 | 0.787 0.547 0.931 | 12 | 10.657 | +1.343 | 14.95 | 1.53 | 0.00 |
| Cd2 | 1 | 0.110 0.213 0.539 | 12 | 10.647 | +1.353 | 15.19 | 1.54 | 0.00 |
| Cd3 | 1 | 0.174 0.790 0.791 | 12 | 10.673 | +1.327 | 16.22 | 1.57 | 0.00 |
| Cd4 | 1 | 0.504 0.045 0.393 | 12 | 10.607 | +1.393 | 14.48 | 1.51 | 0.00 |
| Cd5 | 1 | 0.941 0.067 0.267 | 12 | 10.603 | +1.397 | 14.61 | 1.52 | 0.00 |
| Bi1 | 1 | 0.806 0.042 0.941 | 17 | 15.008 | +1.992 | 17.96 | 1.62 | 0.00 |
| Bi2 | 1 | 0.230 0.333 0.824 | 17 | 14.474 | +2.526 | 13.45 | 1.48 | 0.00 |
| Bi3 | 1 | 0.614 0.487 0.655 | 17 | 15.042 | +1.958 | 20.17 | 1.69 | 0.00 |
| Bi4 | 1 | 0.040 0.772 0.483 | 17 | 15.040 | +1.960 | 20.96 | 1.71 | 0.00 |
| Bi5 | 1 | 0.394 0.267 0.093 | 17 | 15.060 | +1.940 | 20.22 | 1.69 | 0.00 |
| Bi6 | 1 | 0.290 0.814 0.106 | 17 | 15.001 | +1.999 | 20.29 | 1.69 | 0.00 |
| Pb | 1 | 0.668 0.020 0.666 | 16 | 13.933 | +2.067 | 14.83 | 1.52 | 0.00 |
| O1 | 1 | 0.360 0.941 0.538 | 6 | 7.184 | -1.184 | 14.30 | 1.51 | -0.01 |
| O2 | 1 | 0.932 0.490 0.777 | 6 | 7.179 | -1.179 | 13.06 | 1.46 | 0.00 |
| O3 | 1 | 0.032 0.791 0.946 | 6 | 7.231 | -1.231 | 14.45 | 1.51 | 0.00 |
| O4 | 1 | 0.903 0.812 0.633 | 6 | 7.178 | -1.178 | 14.85 | 1.52 | 0.00 |
| O5 | 1 | 0.550 0.288 0.933 | 6 | 7.181 | -1.181 | 13.12 | 1.46 | 0.00 |
| O6 | 1 | 0.747 0.243 0.585 | 6 | 7.133 | -1.133 | 14.32 | 1.51 | 0.00 |
| O7 | 1 | 0.551 0.924 0.798 | 6 | 7.126 | -1.126 | 14.73 | 1.52 | 0.00 |
| O8 | 1 | 0.436 0.565 0.801 | 6 | 7.138 | -1.138 | 13.03 | 1.46 | 0.00 |
| O9 | 1 | 0.955 0.455 0.179 | 6 | 6.081 | -0.081 | 13.66 | 1.48 | +0.54 |
| O10 | 1 | 0.884 0.005 0.436 | 6 | 7.193 | -1.193 | 12.03 | 1.42 | 0.00 |
| O11 | 1 | 0.431 0.543 0.314 | 6 | 5.963 | +0.037 | 12.66 | 1.45 | -0.61 |
| O12 | 1 | 0.117 0.076 0.131 | 6 | 7.232 | -1.232 | 14.32 | 1.51 | 0.00 |
| O13 | 1 | 0.896 0.544 0.250 | 6 | 5.968 | +0.032 | 13.85 | 1.49 | +0.60 |
| O14 | 1 | 0.010 0.094 0.795 | 6 | 7.151 | -1.151 | 13.68 | 1.48 | 0.00 |
| O15 | 1 | 0.500 0.009 0.045 | 6 | 7.207 | -1.207 | 14.45 | 1.51 | 0.00 |
| O16 | 1 | 0.092 0.341 0.969 | 6 | 7.179 | -1.179 | 13.77 | 1.49 | 0.00 |
| O17 | 1 | 0.393 0.250 0.692 | 6 | 7.150 | -1.150 | 12.49 | 1.44 | 0.00 |
| O18 | 1 | 0.532 0.579 0.404 | 6 | 6.084 | -0.084 | 14.89 | 1.53 | -0.53 |
| F1 | 1 | 0.629 0.228 0.276 | 7 | 7.774 | -0.774 | 14.24 | 1.50 | 0.00 |
| F2 | 1 | 0.230 0.249 0.383 | 7 | 7.762 | -0.762 | 14.64 | 1.52 | 0.00 |
| F3 | 1 | 0.560 0.635 0.048 | 7 | 7.794 | -0.794 | 15.56 | 1.55 | 0.00 |
| F4 | 1 | 0.173 0.506 0.573 | 7 | 7.811 | -0.811 | 14.88 | 1.53 | 0.00 |
| F5 | 1 | 0.195 0.849 0.317 | 7 | 7.782 | -0.782 | 12.67 | 1.45 | 0.00 |
| F6 | 1 | 0.622 0.865 0.244 | 7 | 7.773 | -0.773 | 13.77 | 1.49 | 0.00 |

For an error bar the charges were found again in r²SCAN with lighter settings: 500 eV, a 2×2×1 mesh, a grid of 72×90×160 points and no rVV10.

```
* Integrated atomic properties
# Integrable properties 1 to 4
# Id   cp   ncp   Name  Z   mult     Volume            Pop             Lap          electrons
  1    1    1      O    8   --   9.68544252E+01  9.21723365E+00 -2.53991696E-01  7.18761902E+00
  2    2    2      O    8   --   8.83749953E+01  9.23952977E+00  8.57700330E-01  7.18214215E+00
  3    3    3      O    8   --   9.71191368E+01  9.20800389E+00  6.29090052E-02  7.22920830E+00
  4    4    4      O    8   --   9.99218851E+01  9.35561891E+00  6.65592265E-01  7.17847293E+00
  5    5    5      O    8   --   8.84103502E+01  9.16127241E+00 -1.53339871E+00  7.18107091E+00
  6    6    6      O    8   --   9.66268814E+01  9.12227358E+00  2.16609193E-01  7.13243470E+00
  7    7    7      O    8   --   9.93994237E+01  9.11412644E+00 -3.79805110E-02  7.12669195E+00
  8    8    8      O    8   --   8.75537771E+01  9.15734388E+00 -4.84624192E-02  7.13619917E+00
  9    9    9      O    8   --   9.25503939E+01  8.13122588E+00  6.61203553E-01  6.08342694E+00
  10   10   10     O    8   --   8.15864679E+01  9.11562632E+00 -2.12243164E+00  7.19474139E+00
  11   11   11     O    8   --   8.55216018E+01  8.06131194E+00 -3.61118552E-01  5.96449040E+00
  12   12   12     O    8   --   9.67665299E+01  9.24500371E+00 -6.90007239E-01  7.23403938E+00
  13   13   13     O    8   --   9.31284426E+01  7.99732837E+00 -1.01150991E-02  5.96661380E+00
  14   14   14     O    8   --   9.18550158E+01  9.06946577E+00 -4.31401278E-01  7.14851096E+00
  15   15   15     O    8   --   9.75258174E+01  9.26630860E+00  1.05868743E+00  7.20770073E+00
  16   16   16     O    8   --   9.29708213E+01  9.14981568E+00 -1.11582260E+00  7.18071689E+00
  17   17   17     O    8   --   8.42355961E+01  9.06803338E+00  1.84806519E-02  7.15008128E+00
  18   18   18     O    8   --   1.00575368E+02  8.07283694E+00  8.30228689E-01  6.08480654E+00
  19   19   19     F    9   --   9.56316772E+01  9.68362608E+00  2.61660651E-01  7.77429197E+00
  20   20   20     F    9   --   9.85253060E+01  9.61889858E+00 -2.93628952E+00  7.76255539E+00
  21   21   21     F    9   --   1.04706643E+02  9.72418529E+00  4.20088519E-01  7.79280578E+00
  22   22   22     F    9   --   9.99611273E+01  9.65995189E+00  1.65531521E+00  7.81049153E+00
  23   23   23     F    9   --   8.51906562E+01  9.70093190E+00  4.75589445E+00  7.78148284E+00
  24   24   24     F    9   --   9.27211825E+01  9.89949944E+00 -3.59081124E-02  7.77372980E+00
  25   25   25     Cd   48  --   1.01102694E+02  4.60029209E+01 -1.88836536E+00  1.06565262E+01
  26   26   26     Cd   48  --   1.02580586E+02  4.70107995E+01  3.92679763E-01  1.06460673E+01
  27   27   27     Cd   48  --   1.09627471E+02  4.47572831E+01 -6.57224427E-01  1.06727620E+01
  28   28   28     Cd   48  --   9.85689250E+01  4.71961067E+01  1.26827848E+00  1.06084861E+01
  29   29   29     Cd   48  --   9.93947698E+01  4.57899658E+01  8.38953259E-01  1.06041888E+01
  30   30   30     Pb   82  --   1.00283263E+02  7.44833743E+01  3.04334978E-01  1.39339371E+01
  31   31   31     Bi   83  --   1.21593264E+02  7.63326453E+01  2.02466389E-01  1.50073326E+01
  32   32   32     Bi   83  --   9.11334160E+01  7.86000272E+01  1.10566221E+00  1.44766116E+01
  33   33   33     Bi   83  --   1.36061401E+02  8.09470627E+01 -3.12941662E-01  1.50392188E+01
  34   34   34     Bi   83  --   1.41304054E+02  7.40255729E+01 -2.59036595E-01  1.50356406E+01
  35   35   35     Bi   83  --   1.36154293E+02  7.81904092E+01  1.20614242E+00  1.50565491E+01
  36   36   36     Bi   83  --   1.36697591E+02  8.53685867E+01 -4.08839203E+00  1.49983588E+01
------------------------------------------------------------------------------------------------
  Sum                            3.62221525E+03  9.97744207E+02  1.55697677E-12  3.28000004E+02
```

critic2 took 3.0 s, reading the grids included, with 16 threads (AMD EPYC).

Then they were found with those settings in the hybrid HSE06.

```
       N       E                     dE             d eps       ncg     rms          rms(c)
DAV:   1    -0.226384068406E+03   -0.22638E+03   -0.58259E+00  4284   0.225E+01    0.241E+00
DAV:   2    -0.226468676487E+03   -0.84608E-01   -0.84618E-01  4512   0.596E+00    0.245E+00
DAV:   3    -0.226455176308E+03    0.13500E-01   -0.95475E-02  4312   0.281E+00    0.167E+00
DAV:   4    -0.226447978866E+03    0.71974E-02   -0.28398E-02  4088   0.170E+00    0.127E+00
DAV:   5    -0.226444663290E+03    0.33156E-02   -0.66319E-03  2552   0.900E-01    0.925E-01
DAV:   6    -0.226443225955E+03    0.14373E-02   -0.44336E-03  2648   0.529E-01    0.680E-01
DAV:   7    -0.226442602302E+03    0.62365E-03   -0.16481E-03  1924   0.359E-01    0.511E-01
DAV:   8    -0.226442301678E+03    0.30062E-03   -0.91659E-04  1640   0.249E-01    0.388E-01
DAV:   9    -0.226442171987E+03    0.12969E-03   -0.65547E-04  1592   0.209E-01    0.294E-01
DAV:  10    -0.226442124558E+03    0.47429E-04   -0.56328E-04  1552   0.170E-01    0.223E-01
DAV:  11    -0.226442115864E+03    0.86946E-05   -0.44065E-04  1496   0.158E-01    0.169E-01
DAV:  12    -0.226442123339E+03   -0.74755E-05   -0.35582E-04  1472   0.134E-01    0.129E-01
DAV:  13    -0.226442136274E+03   -0.12935E-04   -0.27872E-04  1472   0.127E-01    0.977E-02
DAV:  14    -0.226442150619E+03   -0.14345E-04   -0.22362E-04  1472   0.101E-01
   1 F= -.22644215E+03 E0= -.22644215E+03  d E =-.126883-164  mag=     0.0000
```

```
* Integrated atomic properties
# Integrable properties 1 to 4
# Id   cp   ncp   Name  Z   mult     Volume            Pop             Lap          electrons
  1    1    1      O    8   --   9.78107864E+01  9.24075602E+00 -1.78340688E-01  7.21132234E+00
  2    2    2      O    8   --   8.88395251E+01  9.25531892E+00  1.06208493E+00  7.19807996E+00
  3    3    3      O    8   --   9.79978110E+01  9.23235829E+00 -1.07203537E-04  7.25359925E+00
  4    4    4      O    8   --   1.01000281E+02  9.38225950E+00  6.04523881E-01  7.20512463E+00
  5    5    5      O    8   --   8.89685045E+01  9.18116078E+00 -1.46708343E+00  7.20092382E+00
  6    6    6      O    8   --   9.75729098E+01  9.14440395E+00  3.58093477E-01  7.15458561E+00
  7    7    7      O    8   --   1.00274560E+02  9.13403559E+00 -3.64175038E-02  7.14683997E+00
  8    8    8      O    8   --   8.81099580E+01  9.17582745E+00 -7.69296490E-02  7.15478635E+00
  9    9    9      O    8   --   9.29052062E+01  8.12904667E+00  5.87571431E-01  6.08101835E+00
  10   10   10     O    8   --   8.20800805E+01  9.13389044E+00 -2.10885471E+00  7.21317978E+00
  11   11   11     O    8   --   8.54846248E+01  8.05484486E+00 -3.64046111E-01  5.95838141E+00
  12   12   12     O    8   --   9.75824384E+01  9.26933478E+00 -7.38610488E-01  7.25833071E+00
  13   13   13     O    8   --   9.31976717E+01  7.99113428E+00 -1.21402825E-02  5.96057200E+00
  14   14   14     O    8   --   9.26352071E+01  9.09201189E+00 -4.64287860E-01  7.17083361E+00
  15   15   15     O    8   --   9.82206697E+01  9.28716748E+00  9.24439777E-01  7.22884653E+00
  16   16   16     O    8   --   9.35726857E+01  9.17117663E+00 -1.15094358E+00  7.20211724E+00
  17   17   17     O    8   --   8.48925693E+01  9.08921300E+00 -5.26860162E-02  7.17105738E+00
  18   18   18     O    8   --   1.01048819E+02  8.07157739E+00  8.88140486E-01  6.08309970E+00
  19   19   19     F    9   --   9.60913265E+01  9.69855422E+00  2.34093108E-01  7.78880856E+00
  20   20   20     F    9   --   9.89876361E+01  9.63142821E+00 -2.98419893E+00  7.77461808E+00
  21   21   21     F    9   --   1.05163394E+02  9.73812040E+00  2.72269499E-01  7.80673047E+00
  22   22   22     F    9   --   1.00459859E+02  9.67630459E+00  1.35097729E+00  7.82667343E+00
  23   23   23     F    9   --   8.55638776E+01  9.71668084E+00  4.88990188E+00  7.79683290E+00
  24   24   24     F    9   --   9.31134962E+01  9.91433354E+00 -7.05420517E-02  7.78838556E+00
  25   25   25     Cd   48  --   1.00092008E+02  4.59848535E+01 -1.88821567E+00  1.06386257E+01
  26   26   26     Cd   48  --   1.01446968E+02  4.69907436E+01  3.53373831E-01  1.06259227E+01
  27   27   27     Cd   48  --   1.08397776E+02  4.47340492E+01 -7.17153206E-01  1.06498491E+01
  28   28   28     Cd   48  --   9.75463386E+01  4.71745456E+01  1.14094844E+00  1.05866288E+01
  29   29   29     Cd   48  --   9.83465869E+01  4.57703671E+01  1.10877021E+00  1.05843275E+01
  30   30   30     Pb   82  --   9.81119897E+01  7.44349172E+01  4.15111861E-01  1.38860297E+01
  31   31   31     Bi   83  --   1.20298793E+02  7.62899154E+01  2.35751071E-01  1.49646487E+01
  32   32   32     Bi   83  --   9.03310062E+01  7.85648354E+01  1.17074140E+00  1.44415325E+01
  33   33   33     Bi   83  --   1.34996341E+02  8.09077929E+01 -1.39690290E-01  1.50000960E+01
  34   34   34     Bi   83  --   1.40227080E+02  7.39930940E+01 -2.13625140E-01  1.50028087E+01
  35   35   35     Bi   83  --   1.35101866E+02  7.81543170E+01  1.15360009E+00  1.50204833E+01
  36   36   36     Bi   83  --   1.35744599E+02  8.53344629E+01 -4.08651984E+00  1.49643032E+01
------------------------------------------------------------------------------------------------
  Sum                            3.62221525E+03  9.97744834E+02 -1.15178977E-11  3.28000004E+02
```

The error bar is the root of the sum of the squares of the two changes in each element's mean. It covers the settings and the choice between these two functionals, and not the choice of how to divide space.

| Element | First run (e) | Lighter settings (e) | HSE06 (e) | ± |
| --- | --- | --- | --- | --- |
| Cd | +1.363 | +1.362 | +1.383 | 0.021 |
| Bi | +2.063 | +2.064 | +2.101 | 0.037 |
| Pb | +2.067 | +2.066 | +2.114 | 0.048 |
| O | -0.920 | -0.920 | -0.936 | 0.016 |
| F | -0.783 | -0.783 | -0.797 | 0.014 |

Hirshfeld's rule divides space otherwise. It shares the density at each point among the atoms in proportion to their free, neutral densities, and usually gives smaller charges. Here it was applied to the smooth valence density of the first run.

```
* Integrated atomic properties
# Integrable properties 1 to 4
# Id   cp   ncp   Name  Z   mult     Volume            Pop             Lap          electrons
  1    1    1      O    8   --   5.91087366E+01  8.36722908E+00 -2.22054511E+00  6.35820890E+00
  2    2    2      O    8   --   5.57051809E+01  8.31870296E+00 -2.31015916E+00  6.33573898E+00
  3    3    3      O    8   --   5.89185937E+01  8.36465699E+00 -2.25574872E+00  6.38002771E+00
  4    4    4      O    8   --   6.12671155E+01  8.33851060E+00 -2.18197304E+00  6.36873789E+00
  5    5    5      O    8   --   5.56944314E+01  8.35912943E+00 -2.34849583E+00  6.33883813E+00
  6    6    6      O    8   --   6.07452019E+01  8.36842872E+00 -2.10067813E+00  6.35355371E+00
  7    7    7      O    8   --   6.19582792E+01  8.43902851E+00 -2.09016585E+00  6.35316317E+00
  8    8    8      O    8   --   5.71431641E+01  8.37631727E+00 -2.19099270E+00  6.33525038E+00
  9    9    9      O    8   --   8.04050763E+01  7.92516384E+00 -4.57698113E-01  5.97544750E+00
  10   10   10     O    8   --   5.30480566E+01  8.34673950E+00 -2.14249963E+00  6.35918164E+00
  11   11   11     O    8   --   8.34491787E+01  7.91275979E+00 -1.25479390E-01  5.94718040E+00
  12   12   12     O    8   --   5.88313137E+01  8.39951071E+00 -2.29460243E+00  6.37844652E+00
  13   13   13     O    8   --   8.85882014E+01  7.94231472E+00 -1.64614766E-01  5.94576187E+00
  14   14   14     O    8   --   5.76879343E+01  8.31954824E+00 -2.29202020E+00  6.33273361E+00
  15   15   15     O    8   --   5.96321618E+01  8.40523655E+00 -2.34295026E+00  6.35466534E+00
  16   16   16     O    8   --   5.87055334E+01  8.36561642E+00 -2.28710142E+00  6.35298474E+00
  17   17   17     O    8   --   5.43876590E+01  8.31967806E+00 -2.31399780E+00  6.31584382E+00
  18   18   18     O    8   --   8.54933398E+01  7.92898661E+00 -4.50546257E-01  5.98000558E+00
  19   19   19     F    9   --   6.58818452E+01  9.27235080E+00 -1.89725079E+00  7.29761426E+00
  20   20   20     F    9   --   6.79910318E+01  9.24618436E+00 -1.82307082E+00  7.29242217E+00
  21   21   21     F    9   --   6.83768347E+01  9.32551498E+00 -1.98020786E+00  7.29812920E+00
  22   22   22     F    9   --   6.42805878E+01  9.35749702E+00 -2.10522848E+00  7.29226040E+00
  23   23   23     F    9   --   6.02049426E+01  9.27739307E+00 -2.02014970E+00  7.28327619E+00
  24   24   24     F    9   --   6.48982986E+01  9.34800542E+00 -1.94671058E+00  7.29579600E+00
  25   25   25     Cd   48  --   1.46562996E+02  4.64413015E+01  2.52643865E+00  1.15553570E+01
  26   26   26     Cd   48  --   1.48193894E+02  4.57785543E+01  2.62032567E+00  1.15340665E+01
  27   27   27     Cd   48  --   1.52672361E+02  5.24289714E+01  2.21823691E+00  1.15078530E+01
  28   28   28     Cd   48  --   1.44376793E+02  4.56904886E+01  3.04044174E+00  1.15299919E+01
  29   29   29     Cd   48  --   1.49436358E+02  4.74586192E+01  3.15107679E+00  1.15443129E+01
  30   30   30     Pb   82  --   1.65196621E+02  7.49336156E+01  4.22050498E+00  1.54556037E+01
  31   31   31     Bi   83  --   1.87199683E+02  7.68700754E+01  4.07388012E+00  1.63778972E+01
  32   32   32     Bi   83  --   1.59203390E+02  7.95974765E+01  5.09321246E+00  1.63454412E+01
  33   33   33     Bi   83  --   2.00146674E+02  7.85242189E+01  4.12250123E+00  1.63831849E+01
  34   34   34     Bi   83  --   2.15213680E+02  7.91266139E+01  4.38163655E+00  1.64170708E+01
  35   35   35     Bi   83  --   2.02238119E+02  7.87556307E+01  4.20850724E+00  1.64136663E+01
  36   36   36     Bi   83  --   2.09371980E+02  7.76338353E+01  4.68612470E+00  1.64102902E+01
------------------------------------------------------------------------------------------------
  Sum                            3.62221525E+03  9.87863905E+02 -3.15855786E-10  3.28000004E+02
```

critic2 took 9.2 s, reading the grids included, with 16 threads (AMD EPYC).

| Element | Valence | Mean N | Hirshfeld charge (e) | Bader charge (e) |
| --- | --- | --- | --- | --- |
| Cd | 12 | 11.534 | +0.466 | +1.363 |
| Bi | 17 | 16.391 | +0.609 | +2.063 |
| Pb | 16 | 15.456 | +0.544 | +2.067 |
| O | 6 | 6.265 | -0.265 | -0.920 |
| F | 7 | 7.293 | -0.293 | -0.783 |

The nominal charges are oxidation states that were assumed with the composition, and not calculated, so they need not be this structure's. Against them the mean Bader charges are Cd +1.36 for +2 (68%), Bi +2.06 for +5 (41%), Pb +2.07 for +2 (103%), O -0.92 for -2 (46%) and F -0.78 for -1 (78%).

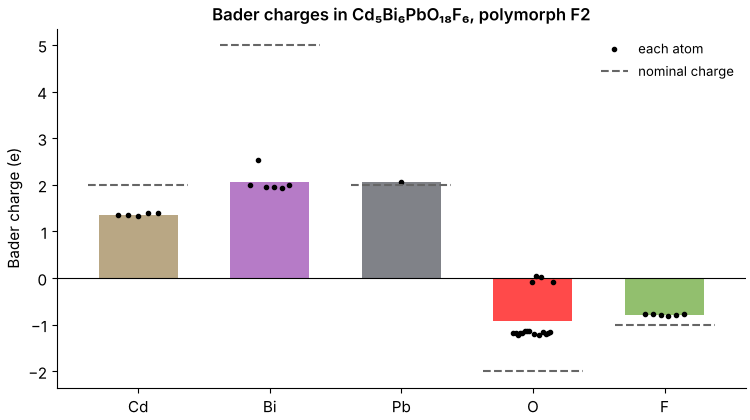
The Bader charge of each atom (dots) and each element's mean (bars), with the assumed nominal charges (dashed).

Neighbours are pairs with no third atom in the sphere that they span, and within 1.2 times either atom's nearest distance, with each distance scaled by the two covalent radii. A contact with under a fifth of the density of the densest one between the same elements is left out, as is one whose line dips twice. Along each pair's straight line the density of all electrons was interpolated, and its least value found. That lies close to the bond critical point of an unbent bond. It is low where closed shells touch, and higher where electrons are shared. Its place divides the distance into two radii.

| Pair | Distance (Å) | In the cell | Least density (e/Å³) | First radius (Å) | Second radius (Å) |
| --- | --- | --- | --- | --- | --- |
| O11–O18 | 1.207 | 1 | 3.741 | 0.60 | 0.60 |
| O13–O9 | 1.209 | 1 | 3.723 | 0.60 | 0.60 |
| Pb–O7 | 2.086 | 1 | 0.756 | 1.11 | 0.98 |
| Pb–O6 | 2.106 | 1 | 0.727 | 1.12 | 0.99 |
| Pb–O1 | 2.184 | 1 | 0.591 | 1.16 | 1.03 |
| Pb–O4 | 2.188 | 1 | 0.601 | 1.16 | 1.03 |
| Pb–O14 | 2.317 | 1 | 0.443 | 1.23 | 1.09 |
| Pb–O17 | 2.440 | 1 | 0.332 | 1.29 | 1.15 |
| Bi4–O10 | 2.094 | 1 | 0.752 | 1.11 | 0.98 |
| Bi6–O15 | 2.108 | 1 | 0.734 | 1.12 | 0.99 |
| Bi2–O14 | 2.115 | 1 | 0.729 | 1.12 | 0.99 |
| Bi2–O5 | 2.118 | 1 | 0.724 | 1.12 | 1.00 |
| Bi2–O2 | 2.121 | 1 | 0.706 | 1.12 | 1.00 |
| Bi2–O8 | 2.122 | 1 | 0.731 | 1.12 | 1.00 |
| Bi4–O1 | 2.128 | 1 | 0.684 | 1.13 | 1.00 |
| Bi2–O17 | 2.143 | 1 | 0.687 | 1.14 | 1.01 |
| Bi3–O2 | 2.146 | 1 | 0.657 | 1.14 | 1.01 |
| Bi2–O16 | 2.151 | 1 | 0.681 | 1.14 | 1.01 |
| Bi5–O15 | 2.180 | 1 | 0.629 | 1.16 | 1.02 |
| Bi5–O12 | 2.203 | 1 | 0.596 | 1.17 | 1.04 |
| Bi4–O4 | 2.209 | 1 | 0.582 | 1.17 | 1.04 |
| Bi5–O16 | 2.215 | 1 | 0.580 | 1.17 | 1.04 |
| Bi1–O7 | 2.234 | 1 | 0.556 | 1.18 | 1.05 |
| Bi3–O6 | 2.247 | 1 | 0.539 | 1.19 | 1.06 |
| Bi3–O17 | 2.251 | 1 | 0.543 | 1.17 | 1.08 |
| Bi6–O3 | 2.286 | 1 | 0.498 | 1.21 | 1.07 |
| Bi6–O12 | 2.295 | 1 | 0.490 | 1.22 | 1.08 |
| Bi3–O8 | 2.341 | 1 | 0.447 | 1.24 | 1.10 |
| Bi1–O3 | 2.351 | 1 | 0.439 | 1.25 | 1.10 |
| Bi1–O15 | 2.362 | 1 | 0.410 | 1.25 | 1.11 |
| Bi5–O5 | 2.383 | 1 | 0.405 | 1.24 | 1.14 |
| Bi1–O14 | 2.402 | 1 | 0.390 | 1.27 | 1.13 |
| Bi1–O5 | 2.408 | 1 | 0.379 | 1.28 | 1.13 |
| Bi1–O16 | 2.676 | 1 | 0.224 | 1.42 | 1.26 |
| Cd4–O10 | 2.130 | 1 | 0.549 | 1.11 | 1.02 |
| Cd5–O12 | 2.156 | 1 | 0.520 | 1.12 | 1.03 |
| Cd2–O10 | 2.198 | 1 | 0.476 | 1.14 | 1.06 |
| Cd2–O6 | 2.224 | 1 | 0.443 | 1.16 | 1.07 |
| Cd1–O3 | 2.227 | 1 | 0.451 | 1.16 | 1.07 |
| Cd3–O7 | 2.268 | 1 | 0.394 | 1.18 | 1.09 |
| Cd3–O3 | 2.276 | 1 | 0.398 | 1.18 | 1.09 |
| Cd2–O17 | 2.284 | 1 | 0.391 | 1.19 | 1.10 |
| Cd1–O2 | 2.304 | 1 | 0.374 | 1.20 | 1.11 |
| Cd3–O8 | 2.309 | 1 | 0.365 | 1.20 | 1.11 |
| Cd1–O5 | 2.321 | 1 | 0.362 | 1.21 | 1.11 |
| Cd3–O4 | 2.326 | 1 | 0.354 | 1.21 | 1.12 |
| Cd4–O1 | 2.326 | 1 | 0.359 | 1.21 | 1.12 |
| Cd5–O10 | 2.330 | 1 | 0.354 | 1.21 | 1.12 |
| Cd1–O8 | 2.356 | 1 | 0.334 | 1.23 | 1.13 |
| Cd1–O16 | 2.379 | 1 | 0.307 | 1.24 | 1.14 |
| Cd3–O14 | 2.544 | 1 | 0.217 | 1.30 | 1.25 |
| Cd2–O1 | 2.560 | 1 | 0.218 | 1.31 | 1.25 |
| Cd3–O2 | 2.573 | 1 | 0.204 | 1.31 | 1.26 |
| Cd5–F1 | 2.197 | 1 | 0.420 | 1.16 | 1.03 |
| Cd4–F2 | 2.230 | 1 | 0.389 | 1.16 | 1.07 |
| Cd1–F3 | 2.232 | 1 | 0.378 | 1.18 | 1.05 |
| Cd2–F2 | 2.251 | 1 | 0.367 | 1.17 | 1.08 |
| Cd2–F4 | 2.253 | 1 | 0.361 | 1.19 | 1.06 |
| Cd5–F6 | 2.257 | 1 | 0.358 | 1.20 | 1.06 |
| Cd4–F5 | 2.261 | 1 | 0.359 | 1.18 | 1.09 |
| Cd4–F1 | 2.285 | 1 | 0.339 | 1.21 | 1.07 |
| Cd5–F5 | 2.286 | 1 | 0.340 | 1.21 | 1.07 |
| Cd5–F2 | 2.333 | 1 | 0.304 | 1.24 | 1.10 |
| Cd4–F6 | 2.501 | 1 | 0.202 | 1.30 | 1.20 |
| Bi6–F3 | 2.282 | 1 | 0.427 | 1.23 | 1.05 |
| Bi6–F6 | 2.321 | 1 | 0.397 | 1.25 | 1.07 |
| Bi4–F4 | 2.475 | 1 | 0.287 | 1.34 | 1.14 |
| Bi3–F4 | 2.506 | 1 | 0.268 | 1.35 | 1.15 |
| Bi5–F1 | 2.525 | 1 | 0.259 | 1.36 | 1.16 |
| Bi4–F5 | 2.537 | 1 | 0.245 | 1.37 | 1.17 |

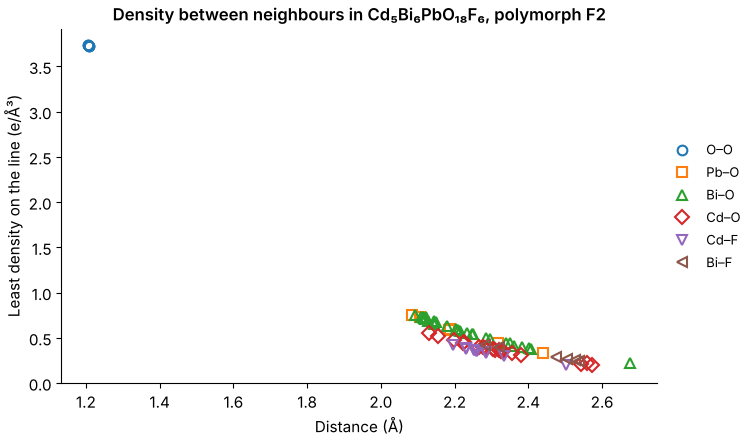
The least electron density on the straight line between each pair of neighbours, against their distance.

This is the density in e/Å³ along the densest contact of each pair of elements, against the share of the way from the first atom to the second.

| Share | O–O, 1.21 Å | Pb–O, 2.09 Å | Bi–O, 2.09 Å | Cd–O, 2.13 Å | Cd–F, 2.20 Å | Bi–F, 2.28 Å |
| --- | --- | --- | --- | --- | --- | --- |
| 0.15 | 15.2 | 63 | 60.2 | 26.9 | 24.9 | 43 |
| 0.20 | 7.24 | 23.4 | 23.7 | 17.2 | 16.1 | 18.7 |
| 0.25 | 5.59 | 12.4 | 12.4 | 9.9 | 8.95 | 9.08 |
| 0.30 | 4.92 | 6.29 | 6.16 | 4.94 | 4.36 | 4.22 |
| 0.35 | 4.42 | 3.17 | 3.04 | 2.4 | 2.08 | 2.03 |
| 0.40 | 4.04 | 1.7 | 1.62 | 1.23 | 1.05 | 1.06 |
| 0.45 | 3.82 | 1.05 | 1 | 0.734 | 0.603 | 0.635 |
| 0.50 | 3.74 | 0.797 | 0.78 | 0.562 | 0.437 | 0.46 |
| 0.55 | 3.82 | 0.764 | 0.767 | 0.575 | 0.435 | 0.431 |
| 0.60 | 4.04 | 0.89 | 0.912 | 0.73 | 0.568 | 0.527 |
| 0.65 | 4.41 | 1.2 | 1.25 | 1.07 | 0.89 | 0.792 |
| 0.70 | 4.92 | 1.75 | 1.84 | 1.66 | 1.53 | 1.35 |
| 0.75 | 5.58 | 2.64 | 2.79 | 2.63 | 2.71 | 2.41 |
| 0.80 | 7.22 | 3.96 | 4.21 | 4.11 | 4.85 | 4.4 |
| 0.85 | 15.2 | 5.63 | 6.04 | 6.04 | 8.28 | 7.72 |

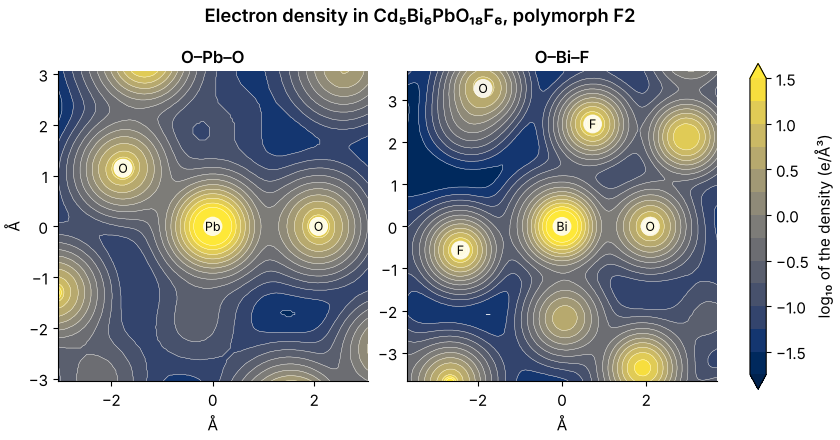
The density of all electrons in planes through O–Pb–O and O–Bi–F, with contours a quarter of a decade apart. Atoms within 0.35 Å of a plane are labelled.

The electron localisation function, ELF, is near 1 where electrons pair, 0.5 in a uniform gas, and near 0 between closed shells. It was found from the smooth valence orbitals, as the mean of the two spins', on a grid of 36×48×80 points, so it is only qualitative near a nucleus, and means nothing inside the cores. These are its values along the same lines.

| Share | O–O | Pb–O | Bi–O | Cd–O | Cd–F | Bi–F |
| --- | --- | --- | --- | --- | --- | --- |
| 0.25 | 0.48 | 0.20 | 0.20 | 0.04 | 0.05 | 0.19 |
| 0.30 | 0.59 | 0.14 | 0.19 | 0.10 | 0.12 | 0.25 |
| 0.35 | 0.69 | 0.21 | 0.26 | 0.17 | 0.19 | 0.35 |
| 0.40 | 0.76 | 0.30 | 0.32 | 0.20 | 0.20 | 0.38 |
| 0.45 | 0.80 | 0.34 | 0.32 | 0.18 | 0.15 | 0.28 |
| 0.50 | 0.82 | 0.34 | 0.28 | 0.16 | 0.10 | 0.16 |
| 0.55 | 0.80 | 0.37 | 0.35 | 0.26 | 0.15 | 0.16 |
| 0.60 | 0.76 | 0.53 | 0.54 | 0.50 | 0.36 | 0.32 |
| 0.65 | 0.68 | 0.70 | 0.72 | 0.75 | 0.64 | 0.57 |
| 0.70 | 0.58 | 0.78 | 0.81 | 0.83 | 0.79 | 0.76 |
| 0.75 | 0.47 | 0.77 | 0.81 | 0.83 | 0.82 | 0.81 |

| Pair | Mean ELF where the density is least |
| --- | --- |
| O–O | 0.82 |
| Pb–O | 0.26 |
| Bi–O | 0.26 |
| Cd–O | 0.13 |
| Cd–F | 0.09 |
| Bi–F | 0.12 |

Its maxima above 0.6 that lie over 0.45 Å from every nucleus mark bonding pairs, lone pairs, or the closed outer shell of an anion or a cation. One this close to a heavy atom can lie inside its core. In a void with almost no density the function is unreliable. Those over 0.5 Å beyond the nearest atom's covalent radius aren't listed. This is the highest beside each site.

| Nearest site | ELF | Fractional position | Distance (Å) | Next nearest | Its distance (Å) |
| --- | --- | --- | --- | --- | --- |
| O13 | 0.90 | 0.861 0.521 0.288 | 0.59 | O9 | 1.64 |
| O11 | 0.90 | 0.333 0.521 0.300 | 0.56 | O18 | 1.61 |
| O18 | 0.90 | 0.556 0.521 0.438 | 0.63 | O11 | 1.64 |
| O9 | 0.90 | 0.889 0.438 0.138 | 0.60 | O13 | 1.61 |
| O7 | 0.88 | 0.583 0.854 0.800 | 0.57 | Cd3 | 2.29 |
| O6 | 0.88 | 0.694 0.229 0.538 | 0.63 | Cd2 | 2.32 |
| O4 | 0.88 | 0.833 0.750 0.638 | 0.61 | Bi3 | 2.34 |
| O14 | 0.88 | 0.083 0.042 0.788 | 0.61 | Cd3 | 2.01 |
| O2 | 0.87 | 0.972 0.562 0.775 | 0.59 | Cd3 | 2.00 |
| O16 | 0.87 | 0.000 0.292 0.962 | 0.61 | Bi1 | 2.12 |
| O8 | 0.87 | 0.500 0.583 0.838 | 0.55 | Cd1 | 1.87 |
| O15 | 0.87 | 0.444 0.000 0.000 | 0.61 | Bi6 | 2.26 |
| O17 | 0.87 | 0.444 0.188 0.700 | 0.57 | Pb | 1.92 |
| O1 | 0.87 | 0.306 0.000 0.550 | 0.59 | Cd2 | 2.00 |
| O12 | 0.86 | 0.028 0.083 0.100 | 0.59 | Bi1 | 2.19 |
| O5 | 0.86 | 0.611 0.354 0.938 | 0.59 | Cd1 | 1.74 |
| O10 | 0.86 | 0.917 0.021 0.400 | 0.54 | Cd5 | 1.80 |
| F2 | 0.86 | 0.278 0.312 0.375 | 0.57 | O11 | 2.16 |
| F1 | 0.85 | 0.667 0.292 0.300 | 0.57 | O11 | 2.40 |
| F6 | 0.85 | 0.639 0.812 0.275 | 0.58 | O11 | 2.42 |
| F3 | 0.85 | 0.611 0.625 0.088 | 0.55 | Bi6 | 2.39 |
| F5 | 0.85 | 0.194 0.792 0.288 | 0.56 | O11 | 2.37 |
| F4 | 0.85 | 0.139 0.500 0.612 | 0.58 | Cd2 | 2.33 |
| O3 | 0.84 | 0.972 0.729 0.950 | 0.57 | Cd1 | 1.67 |
| Bi6 | 0.72 | 0.194 0.667 0.150 | 1.41 | O9 | 2.13 |
| Bi4 | 0.68 | 0.972 0.604 0.425 | 1.45 | F4 | 2.22 |
| Bi5 | 0.66 | 0.417 0.438 0.150 | 1.45 | O11 | 2.21 |
| Bi3 | 0.61 | 0.583 0.604 0.575 | 1.39 | O18 | 2.16 |

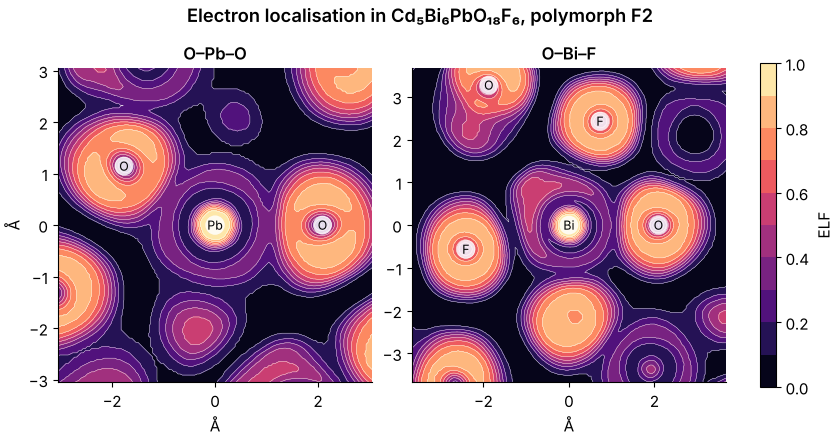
The electron localisation function of the valence electrons in planes through O–Pb–O and O–Bi–F. Atoms within 0.35 Å of a plane are labelled, and values inside their cores mean nothing. Any specks or ragged edges where the density is low are numerical noise.

VASP averages an electron's electrostatic energy in the smooth density over a small sphere round each nucleus. Between atoms of one element, a lower energy tends to bind the core electrons more tightly. It isn't a core level, which also feels exchange and correlation, and the true shape of the atom's own shells inside its sphere. So calculated core levels can split by more or less. These are VASP's values in eV, with the atoms in order of atomic number.

```
 average (electrostatic) potential at core
       1-120.7144       2-120.6922       3-120.0949       4-120.5155       5-120.5501
       6-120.5362       7-120.4710       8-120.4944       9-124.9017      10-120.1426
      11-124.7751      12-120.2578      13-124.8998      14-120.7776      15-120.4588
      16-120.5426      17-120.9738      18-124.7369      19-118.4366      20-118.5031
      21-118.4655      22-118.5496      23-118.5903      24-118.2170      25 -72.5054
      26 -72.7094      27 -72.7185      28 -72.6503      29 -72.5211      30 -57.7923
      31 -63.2646      32 -63.7443      33 -63.5525      34 -63.3833      35 -63.4463
      36 -63.2715
```

| Site | Energy at the core (eV) | Below the element's mean (eV) | Madelung potential of the Bader charges (V) | Of the nominal charges (V) |
| --- | --- | --- | --- | --- |
| Cd1 | -72.505 | -0.12 | -15.29 | -13.71 |
| Cd2 | -72.709 | +0.09 | -14.60 | -26.20 |
| Cd3 | -72.719 | +0.10 | -15.63 | -15.29 |
| Cd4 | -72.650 | +0.03 | -14.48 | -30.44 |
| Cd5 | -72.521 | -0.10 | -14.56 | -27.42 |
| Bi1 | -63.265 | -0.18 | -19.72 | -30.99 |
| Bi2 | -63.744 | +0.30 | -25.73 | -36.90 |
| Bi3 | -63.553 | +0.11 | -18.35 | -38.58 |
| Bi4 | -63.383 | -0.06 | -17.75 | -49.49 |
| Bi5 | -63.446 | 0.00 | -17.94 | -38.50 |
| Bi6 | -63.272 | -0.17 | -18.83 | -37.93 |
| Pb | -57.792 | 0.00 | -21.37 | -24.50 |
| O1 | -120.714 | -0.76 | +13.43 | +18.09 |
| O2 | -120.692 | -0.78 | +12.84 | +34.44 |
| O3 | -120.095 | -1.38 | +12.57 | +35.14 |
| O4 | -120.516 | -0.96 | +12.82 | +23.35 |
| O5 | -120.550 | -0.92 | +12.97 | +37.37 |
| O6 | -120.536 | -0.94 | +12.37 | +18.84 |
| O7 | -120.471 | -1.00 | +11.08 | +27.91 |
| O8 | -120.494 | -0.98 | +11.78 | +33.22 |
| O9 | -124.902 | +3.43 | +0.93 | -8.28 |
| O10 | -120.143 | -1.33 | +13.47 | +15.95 |
| O11 | -124.775 | +3.30 | -1.32 | -18.21 |
| O12 | -120.258 | -1.22 | +13.68 | +30.55 |
| O13 | -124.900 | +3.43 | -1.04 | -15.85 |
| O14 | -120.778 | -0.70 | +12.54 | +31.66 |
| O15 | -120.459 | -1.02 | +12.42 | +37.94 |
| O16 | -120.543 | -0.93 | +13.23 | +35.62 |
| O17 | -120.974 | -0.50 | +12.92 | +28.72 |
| O18 | -124.737 | +3.26 | +1.01 | -12.83 |
| F1 | -118.437 | -0.02 | +8.09 | -0.99 |
| F2 | -118.503 | +0.04 | +7.64 | -4.28 |
| F3 | -118.466 | +0.01 | +7.74 | +15.96 |
| F4 | -118.550 | +0.09 | +8.73 | +12.89 |
| F5 | -118.590 | +0.13 | +8.73 | +1.01 |
| F6 | -118.217 | -0.24 | +7.64 | +4.01 |

The Madelung potentials are Ewald sums over point charges at the other nuclei. A higher one binds electrons more tightly, but it leaves out the atom's own charge and the shapes of its neighbours, so it need not follow small shifts. Their energy, E = ½ Σ qV, is -8.90 eV per atom with the Bader charges and -30.18 with the nominal ones.

## Thermal expansion and heat capacity of polymorph F2

The phonons here are calculated in the learned interatomic potential that was used for the structure search.

A harmonic crystal doesn't expand. A real one does because its frequencies change with strain, so that straining it can lower the phonons' free energy at the cost of some elastic energy. Two routes are taken. The first expands to first order about the static structure, which gives every direction. The second finds the least of the free energy over several volumes, which also gives the bulk modulus against temperature, but it keeps the static shape of the cell at each volume. Neither includes the change of frequency that the phonons' own amplitudes bring.

Polymorph F2 is an ensemble of orderings, and the values are those of ordering F2-1 (P1, 36 atoms) alone. It stands for 93% of the weight at 300 K, which is its own and that of any other orderings that weren't calculated and are assigned to it. It is periodic, so disorder among the sites isn't included.

### Ordering F2-1

The ordering (P1, 36 atoms) was taken from DFT and relaxed again in the learned potential, since phonons need a structure at rest in the forces that are used. Its volume went from 14.910 to 14.921 Å³ per atom, a change of 0.1%, and the furthest that an atom moved within the cell was 0.121 Å. The conventional cell is then a = 5.530, b = 7.671 and c = 12.905 Å, with α = 92.7°, β = 100.3° and γ = 92.8°.

The force constants come from moving each of the 36 atoms of the primitive cell by ±0.02 Å along three axes, in a supercell of 2952 atoms whose shortest repeat is 36.3 Å. On a mesh of 12×8×4 wave vectors, which avoids Γ, the frequencies reach 48.19 THz and average 8.19 THz. The lowest is 0.22 THz, so none is imaginary.

The mesh's modes are spread as follows, per atom of the crystal. Each mode is divided among the elements by their shares of its kinetic energy.

| Frequency (THz) | All | O | F | Cd | Pb | Bi |
| --- | --- | --- | --- | --- | --- | --- |
| 0.00 to 1.61 | 0.1502 | 0.0186 | 0.0103 | 0.0388 | 0.0112 | 0.0713 |
| 1.61 to 3.21 | 0.6260 | 0.1642 | 0.0478 | 0.1637 | 0.0308 | 0.2196 |
| 3.21 to 4.82 | 0.4698 | 0.1556 | 0.0748 | 0.1107 | 0.0259 | 0.1028 |
| 4.82 to 6.43 | 0.3102 | 0.0940 | 0.0830 | 0.0579 | 0.0076 | 0.0676 |
| 6.43 to 8.03 | 0.2481 | 0.1388 | 0.0721 | 0.0170 | 0.0031 | 0.0171 |
| 8.03 to 9.64 | 0.2261 | 0.1048 | 0.1022 | 0.0133 | 0.0008 | 0.0051 |
| 9.64 to 11.25 | 0.1657 | 0.1071 | 0.0492 | 0.0060 | 0.0003 | 0.0031 |
| 11.25 to 12.85 | 0.1989 | 0.1497 | 0.0401 | 0.0054 | 0.0006 | 0.0031 |
| 12.85 to 14.46 | 0.1703 | 0.1517 | 0.0134 | 0.0016 | 0.0006 | 0.0030 |
| 14.46 to 16.07 | 0.1289 | 0.1207 | 0.0042 | 0.0010 | 0.0007 | 0.0024 |
| 16.07 to 17.67 | 0.1392 | 0.1327 | 0.0016 | 0.0007 | 0.0017 | 0.0024 |
| 17.67 to 19.28 | 0.0822 | 0.0793 | 0.0008 | 0.0003 | 0.0001 | 0.0018 |
| 19.28 to 20.88 | 0.0289 | 0.0274 | 0.0005 | 0.0003 | 0.0001 | 0.0007 |
| 46.59 to 48.20 | 0.0556 | 0.0556 | 0.0000 | 0.0000 | 0.0000 | 0.0000 |

#### Heat capacity and entropy

With x = hν/kT, a mode adds k·x²eˣ/(eˣ − 1)² to the heat capacity, k[x/(eˣ − 1) − ln(1 − e⁻ˣ)] to the entropy, and hν/2 + kT ln(1 − e⁻ˣ) to the free energy. These are averaged over the mesh, and given per atom. The mean square frequency is 122.51 THz², which corresponds to a Debye temperature of (h/k)·√(5⟨ν²⟩/3) = 686 K.

| T (K) | Free energy (meV) | Energy (meV) | Entropy (k) | Cv (k) | Cv (J/(g K)) |
| --- | --- | --- | --- | --- | --- |
| 0 | 50.79 | 50.79 | 0.0000 | 0.0000 | 0.0000 |
| 30 | 50.67 | 51.09 | 0.1638 | 0.3695 | 0.0456 |
| 40 | 50.47 | 51.50 | 0.2989 | 0.5773 | 0.0713 |
| 50 | 50.15 | 52.08 | 0.4485 | 0.7675 | 0.0947 |
| 75 | 48.77 | 54.18 | 0.8375 | 1.1597 | 0.1431 |
| 100 | 46.55 | 57.02 | 1.2145 | 1.4644 | 0.1807 |
| 125 | 43.55 | 60.45 | 1.5686 | 1.7099 | 0.2110 |
| 150 | 39.81 | 64.35 | 1.8986 | 1.9102 | 0.2358 |
| 200 | 30.32 | 73.26 | 2.4916 | 2.2065 | 0.2723 |
| 250 | 18.45 | 83.22 | 3.0067 | 2.4036 | 0.2967 |
| 300 | 4.50 | 93.89 | 3.4575 | 2.5373 | 0.3132 |
| 350 | −11.27 | 105.03 | 3.8560 | 2.6307 | 0.3247 |
| 400 | −28.66 | 116.52 | 4.2119 | 2.6984 | 0.3330 |
| 450 | −47.51 | 128.26 | 4.5328 | 2.7489 | 0.3393 |
| 500 | −67.68 | 140.19 | 4.8245 | 2.7877 | 0.3441 |
| 600 | −111.53 | 164.47 | 5.3380 | 2.8426 | 0.3508 |
| 700 | −159.47 | 189.13 | 5.7791 | 2.8789 | 0.3553 |
| 800 | −210.97 | 214.05 | 6.1653 | 2.9041 | 0.3584 |
| 900 | −265.61 | 239.16 | 6.5084 | 2.9223 | 0.3607 |
| 1000 | −323.04 | 264.40 | 6.8170 | 2.9358 | 0.3624 |

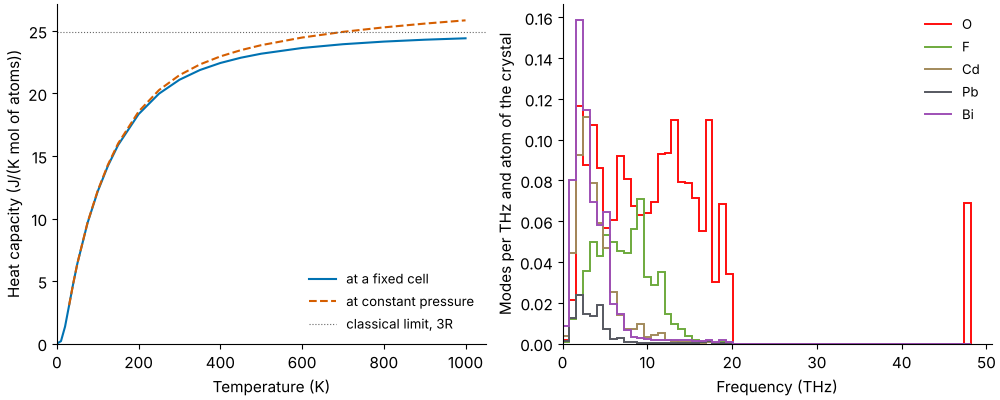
The lattice's heat capacity in ordering F2-1 (left), and the density of the phonons from which it comes, divided among the elements by their shares of each mode's kinetic energy (right).

#### Stiffness

The cell was strained by ±0.6% in each of the six Voigt directions, with shears as engineering strains, and its atoms were relaxed each time. x, y and z are the Cartesian axes in which the conventional cell's unit vectors are a = (1.000, 0.000, 0.000), b = (−0.049, 0.999, 0.000), c = (−0.178, −0.056, 0.982). Stresses are in GPa, and positive in tension.

| Strain | xx | yy | zz | yz | xz | xy | Energy (meV/atom) | Largest shift (Å) |
| --- | --- | --- | --- | --- | --- | --- | --- | --- |
| +xx | 0.792 | 0.230 | 0.283 | −0.006 | −0.035 | 0.000 | 0.222 | 0.022 |
| −xx | −0.805 | −0.242 | −0.277 | 0.009 | 0.040 | −0.003 | 0.226 | 0.024 |
| +yy | 0.230 | 0.456 | 0.169 | −0.042 | 0.000 | −0.019 | 0.128 | 0.021 |
| −yy | −0.242 | −0.480 | −0.164 | 0.048 | 0.007 | 0.018 | 0.134 | 0.022 |
| +zz | 0.282 | 0.169 | 0.522 | −0.031 | −0.004 | −0.029 | 0.146 | 0.027 |
| −zz | −0.292 | −0.176 | −0.533 | 0.035 | 0.008 | 0.029 | 0.146 | 0.031 |
| +yz | −0.009 | −0.046 | −0.033 | 0.128 | −0.009 | −0.006 | 0.035 | 0.011 |
| −yz | 0.003 | 0.042 | 0.029 | −0.128 | 0.009 | 0.004 | 0.035 | 0.011 |
| +xz | −0.039 | −0.004 | −0.005 | −0.009 | 0.231 | −0.005 | 0.064 | 0.016 |
| −xz | 0.033 | 0.000 | 0.003 | 0.009 | −0.231 | 0.003 | 0.064 | 0.016 |
| +xy | −0.001 | −0.021 | −0.031 | −0.005 | −0.003 | 0.147 | 0.041 | 0.018 |
| −xy | −0.006 | 0.014 | 0.027 | 0.005 | 0.004 | −0.150 | 0.042 | 0.019 |

Each column of the stiffness is the difference between two such stresses over 0.012. So C₁₁ = (0.792 − (−0.805))/0.012 = 133.1 GPa. Making the matrix symmetric and giving it the relaxed structure's symmetry changes no entry by more than 0.6 GPa.

| C (GPa) | xx | yy | zz | yz | xz | xy |
| --- | --- | --- | --- | --- | --- | --- |
| xx | 133.1 | 39.3 | 47.3 | −1.1 | −6.1 | 0.4 |
| yy | 39.3 | 78.0 | 28.2 | −7.4 | −0.4 | −3.0 |
| zz | 47.3 | 28.2 | 87.9 | −5.3 | −0.8 | −4.8 |
| yz | −1.1 | −7.4 | −5.3 | 21.4 | −1.5 | −0.9 |
| xz | −6.1 | −0.4 | −0.8 | −1.5 | 38.5 | −0.6 |
| xy | 0.4 | −3.0 | −4.8 | −0.9 | −0.6 | 24.7 |

Its least eigenvalue is 19.4 GPa, so it resists every strain. Its inverse is the compliance S, and one over the sum of S's upper left nine entries is the static bulk modulus under even pressure, 51.7 GPa.

#### Grüneisen parameters

The force constants were calculated again in each of the twelve strained cells. A mode with eigenvector e and angular frequency ω then has γᵢ = −⟨e|∂D/∂εᵢ|e⟩/(2ω²) = −∂ln ω/∂εᵢ, where D is the dynamical matrix, and its volume parameter is the mean of γ along x, y and z. The optical modes at Γ are these. Modes within 0.005 THz share their mean. No separate long-range electric term is added to the phonons, so the splitting of longitudinal from transverse optical modes is missing at Γ and rough near it.

| Mode | THz | Mostly | γ xx | γ yy | γ zz | γ volume |
| --- | --- | --- | --- | --- | --- | --- |
| 4 | 1.12 | Bi 50% | 0.98 | 1.60 | 0.67 | 1.08 |
| 5 | 1.23 | Cd 34% | −1.88 | −5.37 | 1.42 | −1.95 |
| 6 | 1.42 | Bi 55% | 0.17 | −0.14 | −0.99 | −0.32 |
| 7 | 1.58 | Bi 34% | 1.01 | 2.15 | 0.30 | 1.15 |
| 8 | 1.75 | Bi 38% | −0.64 | −0.81 | 2.21 | 0.25 |
| 9 | 1.82 | Bi 45% | −0.02 | −0.12 | 0.54 | 0.13 |
| 10 | 1.83 | O 40% | 0.64 | 1.96 | 3.39 | 2.00 |
| 11 | 1.90 | Bi 38% | 2.36 | 2.88 | 2.67 | 2.64 |
| 12 | 2.07 | Cd 33% | 2.72 | 2.86 | 1.67 | 2.41 |
| 13 | 2.12 | O 43% | 2.61 | 3.48 | 2.71 | 2.93 |
| 14 | 2.15 | Bi 47% | 1.52 | 2.25 | 2.14 | 1.97 |
| 15 | 2.21 | O 42% | 2.33 | 3.14 | 3.49 | 2.99 |
| 16 | 2.35 | O 38% | 1.18 | 1.29 | 1.50 | 1.32 |
| 17 | 2.38 | Cd 32% | 1.05 | 2.49 | 0.82 | 1.45 |
| 18 | 2.47 | O 44% | 2.13 | 2.19 | 3.07 | 2.46 |
| 19 | 2.53 | Bi 32% | 1.93 | 2.71 | 1.34 | 1.99 |
| 20 | 2.62 | Cd 45% | 1.97 | 1.02 | 1.02 | 1.34 |
| 21 | 2.73 | Bi 56% | 0.38 | 0.69 | 1.24 | 0.77 |
| 22 | 2.77 | Bi 44% | 2.85 | 1.30 | 1.81 | 1.99 |
| 23 | 2.82 | Bi 35% | 2.54 | 2.01 | 1.85 | 2.14 |
| 24 | 2.86 | Bi 56% | 1.19 | 0.87 | 0.64 | 0.90 |
| 25 | 2.97 | Bi 29% | 1.50 | 1.34 | 2.09 | 1.64 |
| 26 | 3.02 | Cd 44% | 1.40 | 1.37 | 1.39 | 1.39 |
| 27 | 3.06 | Bi 31% | 1.66 | 1.39 | 1.08 | 1.38 |
| 28 | 3.13 | Cd 42% | −0.01 | 0.80 | 1.13 | 0.64 |
| 29 | 3.22 | O 30% | 0.99 | 1.53 | 1.25 | 1.26 |
| 30 | 3.32 | F 37% | 2.23 | 2.86 | 0.85 | 1.98 |
| 31 | 3.40 | Cd 36% | 1.94 | 3.25 | 1.42 | 2.20 |
| 32 | 3.46 | O 54% | 1.91 | 3.17 | 1.63 | 2.23 |
| 33 | 3.54 | O 44% | 3.93 | 3.75 | 2.34 | 3.34 |
| 34 | 3.64 | F 30% | 1.06 | 3.15 | 0.59 | 1.60 |
| 35 | 3.69 | Cd 40% | 1.46 | 2.02 | 1.39 | 1.63 |
| 36 | 3.79 | F 34% | 1.59 | 1.96 | 2.11 | 1.89 |
| 37 | 3.90 | Bi 27% | 2.75 | 2.24 | 1.41 | 2.13 |
| 38 | 4.01 | O 54% | 2.58 | 2.28 | 2.61 | 2.49 |
| 39 | 4.12 | O 41% | 2.11 | 1.91 | 1.79 | 1.93 |
| 40 | 4.29 | Cd 34% | 1.18 | 0.97 | 1.57 | 1.24 |
| 41 | 4.36 | Bi 29% | 1.24 | 0.67 | 1.59 | 1.17 |
| 42 | 4.49 | O 86% | 3.24 | 2.62 | 2.42 | 2.76 |
| 43 | 4.70 | Cd 34% | 1.24 | 1.39 | 1.15 | 1.26 |
| 44 | 4.73 | F 35% | 1.83 | 1.68 | 1.28 | 1.60 |
| 45 | 4.79 | Bi 36% | 0.94 | 1.19 | 1.06 | 1.06 |
| 46 | 4.95 | F 33% | 1.26 | 1.60 | 1.46 | 1.44 |
| 47 | 5.03 | O 36% | 1.79 | 2.01 | 0.84 | 1.55 |
| 48 | 5.09 | Bi 51% | 0.84 | 0.57 | 0.52 | 0.64 |
| 49 | 5.15 | O 48% | 0.83 | 1.22 | 0.32 | 0.79 |
| 50 | 5.37 | Cd 34% | 0.71 | 0.83 | 0.50 | 0.68 |
| 51 | 5.42 | F 40% | 0.81 | 0.99 | 0.11 | 0.64 |
| 52 | 5.62 | F 41% | 0.66 | 0.70 | 0.16 | 0.51 |
| 53 | 5.67 | Bi 35% | 1.07 | 0.61 | 0.83 | 0.83 |
| 54 | 5.91 | O 34% | 0.77 | 0.68 | 0.76 | 0.74 |
| 55 | 5.97 | O 44% | 0.51 | 0.77 | 0.70 | 0.66 |
| 56 | 6.12 | O 45% | 1.05 | 0.54 | 2.75 | 1.45 |
| 57 | 6.35 | O 49% | 1.12 | 0.12 | 1.74 | 0.99 |
| 58 | 6.70 | O 72% | 0.74 | 0.94 | 0.12 | 0.60 |
| 59 | 6.87 | O 50% | 0.92 | 0.69 | 0.93 | 0.85 |
| 60 | 6.93 | F 39% | 0.32 | 0.45 | 0.50 | 0.42 |
| 61 | 7.09 | O 55% | 0.91 | 1.10 | 1.47 | 1.16 |
| 62 | 7.32 | O 77% | 0.50 | 0.93 | 0.88 | 0.77 |
| 63 | 7.41 | O 72% | 1.12 | 0.96 | 0.51 | 0.86 |
| 64 | 7.57 | O 55% | 0.72 | 0.43 | 0.52 | 0.56 |
| 65 | 7.90 | O 57% | 0.96 | 0.79 | 1.22 | 0.99 |
| 66 | 8.19 | F 47% | 1.18 | 0.85 | 1.22 | 1.08 |
| 67 | 8.35 | F 64% | 0.92 | 1.21 | 1.23 | 1.12 |
| 68 | 8.57 | F 49% | 1.42 | 0.61 | 1.41 | 1.15 |
| 69 | 8.65 | F 53% | 0.84 | 0.43 | 0.69 | 0.65 |
| 70 | 8.90 | F 68% | 1.38 | 0.48 | 0.30 | 0.72 |
| 71 | 8.95 | O 75% | 0.66 | 0.30 | 0.47 | 0.48 |
| 72 | 9.16 | O 49% | 1.08 | 0.45 | 0.72 | 0.75 |
| 73 | 9.43 | O 59% | 1.14 | 0.58 | 1.08 | 0.93 |
| 74 | 9.58 | O 63% | 0.54 | 0.29 | 0.26 | 0.36 |
| 75 | 9.70 | F 58% | 1.20 | 0.12 | 0.84 | 0.72 |
| 76 | 10.14 | O 66% | 0.43 | 0.53 | 0.67 | 0.54 |
| 77 | 10.54 | F 53% | 1.11 | 0.60 | 0.80 | 0.84 |
| 78 | 10.70 | O 79% | 0.61 | 0.60 | 0.57 | 0.59 |
| 79 | 10.91 | O 83% | 0.93 | 0.64 | 0.94 | 0.84 |
| 80 | 11.08 | O 74% | 0.95 | 0.42 | 0.44 | 0.61 |
| 81 | 11.39 | O 58% | 1.04 | 0.41 | 0.61 | 0.69 |
| 82 | 11.47 | O 80% | 0.99 | 0.80 | 0.72 | 0.84 |
| 83 | 11.71 | O 67% | 0.87 | 0.71 | 1.01 | 0.86 |
| 84 | 12.07 | O 74% | 0.80 | 0.48 | 0.66 | 0.65 |
| 85 | 12.29 | O 81% | 1.15 | 0.62 | 0.91 | 0.89 |
| 86 | 12.45 | O 95% | 0.85 | 0.14 | 0.80 | 0.60 |
| 87 | 12.79 | O 79% | 0.63 | 0.53 | 0.45 | 0.54 |
| 88 | 13.05 | O 82% | 0.67 | 0.35 | 0.77 | 0.59 |
| 89 | 13.26 | O 91% | 0.37 | 0.55 | 0.41 | 0.44 |
| 90 | 13.42 | O 91% | 0.80 | 0.56 | 0.95 | 0.77 |
| 91 | 13.91 | O 94% | 1.14 | 0.22 | 0.53 | 0.63 |
| 92 | 14.28 | O 91% | 0.91 | 0.45 | 0.51 | 0.62 |
| 93 | 14.41 | O 93% | 0.87 | 0.66 | 0.43 | 0.66 |
| 94 | 14.81 | O 90% | 0.88 | 0.50 | 0.79 | 0.72 |
| 95 | 15.15 | O 93% | 0.92 | 0.35 | 0.40 | 0.56 |
| 96 | 15.57 | O 96% | 1.13 | 0.53 | 0.70 | 0.79 |
| 97 | 15.89 | O 97% | 0.91 | 0.34 | 0.44 | 0.56 |
| 98 | 16.19 | O 94% | 0.44 | 0.54 | 0.43 | 0.47 |
| 99 | 16.49 | O 97% | 1.27 | 0.62 | 0.30 | 0.73 |
| 100 | 17.05 | O 95% | 1.42 | 0.55 | 0.65 | 0.87 |
| 101 | 17.15 | O 95% | 1.10 | 0.34 | 0.58 | 0.67 |
| 102 | 17.46 | O 96% | 1.03 | 0.63 | 0.51 | 0.72 |
| 103 | 18.23 | O 97% | 0.89 | 0.34 | 0.44 | 0.56 |
| 104 | 18.46 | O 96% | 0.70 | 0.32 | 0.34 | 0.45 |
| 105 | 19.02 | O 98% | 1.57 | 0.46 | 0.74 | 0.92 |
| 106 | 19.61 | O 95% | 1.12 | 0.14 | 0.65 | 0.64 |
| 107 | 47.71 | O 100% | 0.00 | −0.06 | −0.01 | −0.02 |
| 108 | 48.19 | O 100% | 0.01 | 0.00 | 0.05 | 0.02 |

Over the whole mesh, with the branches numbered by frequency at each wave vector:

| Branch | Range (THz) | Mean γ | Its standard deviation | Heat capacity at 300 K (k) | Mostly |
| --- | --- | --- | --- | --- | --- |
| 1 | 0.22 to 1.22 | 0.03 | 0.95 | 0.998 | Bi 43% |
| 2 | 0.26 to 1.35 | 0.12 | 1.01 | 0.998 | Bi 50% |
| 3 | 0.51 to 1.50 | −0.09 | 0.95 | 0.997 | Bi 50% |
| 4 | 0.94 to 1.59 | 0.44 | 0.80 | 0.996 | Bi 50% |
| 5 | 1.16 to 1.71 | 0.27 | 0.93 | 0.995 | Bi 47% |
| 6 | 1.28 to 1.76 | 0.73 | 0.77 | 0.995 | Bi 43% |
| 7 | 1.58 to 1.84 | 1.29 | 0.72 | 0.994 | Bi 42% |
| 8 | 1.66 to 1.88 | 1.40 | 0.69 | 0.993 | Bi 42% |
| 9 | 1.73 to 1.95 | 1.70 | 0.61 | 0.993 | Bi 44% |
| 10 | 1.84 to 2.00 | 1.66 | 0.82 | 0.992 | Bi 39% |
| 11 | 1.90 to 2.04 | 1.87 | 0.69 | 0.992 | Bi 37% |
| 12 | 1.99 to 2.09 | 2.15 | 0.77 | 0.991 | O 36% |
| 13 | 2.05 to 2.17 | 1.89 | 0.62 | 0.991 | Bi 35% |
| 14 | 2.11 to 2.21 | 2.16 | 0.86 | 0.990 | O 36% |
| 15 | 2.17 to 2.28 | 1.95 | 0.79 | 0.990 | Bi 36% |
| 16 | 2.21 to 2.37 | 1.91 | 0.65 | 0.989 | Bi 36% |
| 17 | 2.28 to 2.41 | 1.62 | 0.51 | 0.988 | Bi 38% |
| 18 | 2.36 to 2.49 | 1.53 | 0.36 | 0.988 | Bi 38% |
| 19 | 2.40 to 2.55 | 1.67 | 0.53 | 0.987 | Bi 33% |
| 20 | 2.46 to 2.63 | 1.45 | 0.42 | 0.986 | Bi 35% |
| 21 | 2.53 to 2.75 | 1.37 | 0.29 | 0.985 | Bi 35% |
| 22 | 2.61 to 2.80 | 1.40 | 0.29 | 0.984 | Bi 32% |
| 23 | 2.70 to 2.87 | 1.52 | 0.31 | 0.984 | Bi 32% |
| 24 | 2.76 to 2.91 | 1.56 | 0.34 | 0.983 | O 31% |
| 25 | 2.81 to 3.03 | 1.47 | 0.29 | 0.982 | Cd 33% |
| 26 | 2.93 to 3.09 | 1.28 | 0.27 | 0.981 | Cd 36% |
| 27 | 3.01 to 3.15 | 1.28 | 0.24 | 0.980 | Cd 36% |
| 28 | 3.09 to 3.23 | 1.14 | 0.25 | 0.979 | Cd 34% |
| 29 | 3.21 to 3.33 | 1.37 | 0.30 | 0.978 | Cd 31% |
| 30 | 3.28 to 3.43 | 1.53 | 0.40 | 0.976 | O 26% |
| 31 | 3.36 to 3.51 | 1.81 | 0.55 | 0.975 | O 31% |
| 32 | 3.45 to 3.61 | 2.41 | 0.70 | 0.974 | O 40% |
| 33 | 3.54 to 3.71 | 2.59 | 0.83 | 0.973 | O 44% |
| 34 | 3.61 to 3.80 | 2.12 | 0.57 | 0.971 | O 34% |
| 35 | 3.69 to 3.88 | 1.71 | 0.42 | 0.970 | O 29% |
| 36 | 3.78 to 3.96 | 1.83 | 0.42 | 0.969 | O 33% |
| 37 | 3.88 to 4.07 | 2.15 | 0.57 | 0.967 | O 40% |
| 38 | 3.97 to 4.14 | 2.18 | 0.54 | 0.966 | O 39% |
| 39 | 4.04 to 4.23 | 1.92 | 0.53 | 0.964 | O 34% |
| 40 | 4.15 to 4.33 | 1.58 | 0.38 | 0.962 | O 33% |
| 41 | 4.27 to 4.43 | 1.74 | 0.36 | 0.960 | O 35% |
| 42 | 4.37 to 4.54 | 1.64 | 0.46 | 0.958 | O 36% |
| 43 | 4.52 to 4.72 | 1.42 | 0.25 | 0.956 | O 28% |
| 44 | 4.62 to 4.83 | 1.50 | 0.25 | 0.954 | O 29% |
| 45 | 4.68 to 4.88 | 1.35 | 0.29 | 0.953 | O 26% |
| 46 | 4.78 to 4.97 | 1.44 | 0.28 | 0.951 | O 30% |
| 47 | 4.83 to 5.06 | 1.16 | 0.29 | 0.949 | Bi 29% |
| 48 | 4.95 to 5.16 | 0.97 | 0.30 | 0.947 | Bi 37% |
| 49 | 5.06 to 5.29 | 0.91 | 0.15 | 0.945 | Bi 37% |
| 50 | 5.15 to 5.46 | 0.78 | 0.16 | 0.942 | F 27% |
| 51 | 5.36 to 5.57 | 0.77 | 0.19 | 0.939 | F 28% |
| 52 | 5.46 to 5.74 | 0.88 | 0.15 | 0.935 | O 30% |
| 53 | 5.64 to 5.93 | 0.69 | 0.11 | 0.932 | O 37% |
| 54 | 5.83 to 6.08 | 0.73 | 0.16 | 0.928 | O 41% |
| 55 | 5.91 to 6.29 | 0.88 | 0.20 | 0.924 | O 41% |
| 56 | 6.13 to 6.44 | 0.87 | 0.17 | 0.919 | O 39% |
| 57 | 6.36 to 6.66 | 0.86 | 0.15 | 0.914 | O 49% |
| 58 | 6.59 to 6.79 | 0.83 | 0.14 | 0.910 | O 58% |
| 59 | 6.73 to 6.98 | 0.87 | 0.15 | 0.906 | O 54% |
| 60 | 6.92 to 7.11 | 0.82 | 0.14 | 0.902 | O 56% |
| 61 | 7.07 to 7.28 | 0.89 | 0.12 | 0.897 | O 56% |
| 62 | 7.20 to 7.46 | 0.86 | 0.11 | 0.893 | O 66% |
| 63 | 7.34 to 7.63 | 0.89 | 0.13 | 0.889 | O 60% |
| 64 | 7.54 to 7.79 | 0.78 | 0.16 | 0.884 | O 50% |
| 65 | 7.71 to 8.09 | 0.75 | 0.17 | 0.877 | O 56% |
| 66 | 8.00 to 8.27 | 0.95 | 0.11 | 0.870 | O 63% |
| 67 | 8.18 to 8.46 | 0.93 | 0.23 | 0.865 | O 50% |
| 68 | 8.41 to 8.68 | 0.91 | 0.14 | 0.859 | F 47% |
| 69 | 8.57 to 8.90 | 0.73 | 0.21 | 0.851 | F 52% |
| 70 | 8.85 to 9.02 | 0.55 | 0.23 | 0.846 | F 56% |
| 71 | 8.97 to 9.17 | 0.82 | 0.24 | 0.841 | O 46% |
| 72 | 9.13 to 9.32 | 0.86 | 0.11 | 0.837 | F 49% |
| 73 | 9.42 to 9.66 | 0.79 | 0.14 | 0.827 | O 51% |
| 74 | 9.56 to 10.00 | 0.73 | 0.15 | 0.820 | O 52% |
| 75 | 9.76 to 10.19 | 0.48 | 0.24 | 0.811 | O 66% |
| 76 | 10.18 to 10.45 | 0.71 | 0.11 | 0.801 | O 68% |
| 77 | 10.39 to 10.69 | 0.78 | 0.10 | 0.793 | O 56% |
| 78 | 10.58 to 11.03 | 0.74 | 0.08 | 0.786 | O 69% |
| 79 | 10.92 to 11.26 | 0.62 | 0.08 | 0.774 | O 75% |
| 80 | 11.11 to 11.39 | 0.60 | 0.11 | 0.767 | O 56% |
| 81 | 11.32 to 11.59 | 0.74 | 0.14 | 0.762 | O 70% |
| 82 | 11.47 to 11.84 | 0.83 | 0.07 | 0.754 | O 73% |
| 83 | 11.73 to 12.14 | 0.74 | 0.08 | 0.744 | O 76% |
| 84 | 12.01 to 12.31 | 0.77 | 0.09 | 0.737 | O 78% |
| 85 | 12.23 to 12.57 | 0.73 | 0.11 | 0.728 | O 85% |
| 86 | 12.49 to 12.81 | 0.59 | 0.13 | 0.719 | O 86% |
| 87 | 12.75 to 13.10 | 0.67 | 0.10 | 0.709 | O 88% |
| 88 | 13.06 to 13.35 | 0.61 | 0.06 | 0.698 | O 86% |
| 89 | 13.27 to 13.59 | 0.60 | 0.10 | 0.690 | O 91% |
| 90 | 13.42 to 13.74 | 0.64 | 0.12 | 0.684 | O 90% |
| 91 | 13.68 to 14.15 | 0.61 | 0.11 | 0.674 | O 91% |
| 92 | 14.05 to 14.45 | 0.61 | 0.05 | 0.660 | O 86% |
| 93 | 14.37 to 14.73 | 0.61 | 0.08 | 0.650 | O 92% |
| 94 | 14.66 to 14.97 | 0.65 | 0.07 | 0.639 | O 92% |
| 95 | 14.98 to 15.41 | 0.64 | 0.08 | 0.625 | O 94% |
| 96 | 15.29 to 15.80 | 0.60 | 0.05 | 0.614 | O 94% |
| 97 | 15.60 to 16.09 | 0.60 | 0.04 | 0.602 | O 96% |
| 98 | 16.09 to 16.59 | 0.68 | 0.07 | 0.583 | O 96% |
| 99 | 16.53 to 16.98 | 0.61 | 0.15 | 0.565 | O 95% |
| 100 | 16.98 to 17.25 | 0.70 | 0.07 | 0.554 | O 95% |
| 101 | 17.15 to 17.44 | 0.68 | 0.05 | 0.548 | O 95% |
| 102 | 17.37 to 17.66 | 0.83 | 0.12 | 0.539 | O 96% |
| 103 | 18.23 to 18.52 | 0.52 | 0.04 | 0.509 | O 96% |
| 104 | 18.48 to 18.89 | 0.50 | 0.07 | 0.497 | O 96% |
| 105 | 18.95 to 19.38 | 0.86 | 0.02 | 0.483 | O 97% |
| 106 | 19.59 to 19.87 | 0.62 | 0.03 | 0.464 | O 95% |
| 107 | 47.67 to 47.71 | −0.02 | 0.00 | 0.028 | O 100% |
| 108 | 48.15 to 48.19 | 0.02 | 0.00 | 0.027 | O 100% |

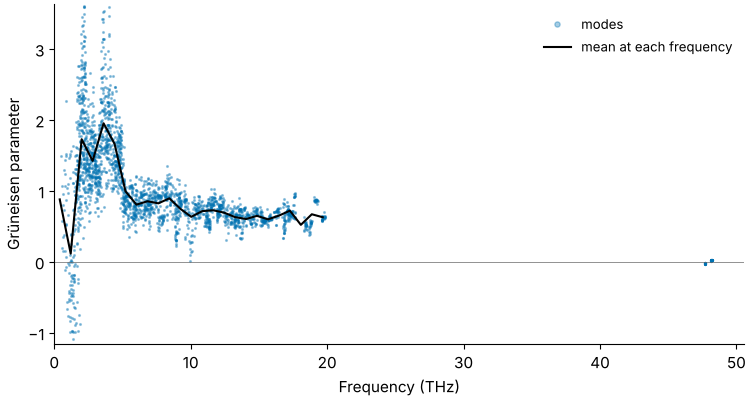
The volume Grüneisen parameters of 2,500 modes of ordering F2-1 picked at random from the mesh, of which 19 lie outside the plot. A positive one softens as the crystal swells. Modes with a negative one hold 2.6% of the heat capacity at 300 K.

#### Expansion to first order

Warming at a fixed cell builds up a thermal pressure, positive in compression, whose slope with temperature is Σ c·γᵢ/V over the modes, where c is a mode's heat capacity. Letting the cell yield turns that into α = S·Σ c·γ/V. At 300 K, Cv = 2.5373 k per atom and V = 14.921 Å³ per atom, so Cv/V = 2.3477 MPa/K.

| Direction | γ, weighted by heat capacity | Thermal pressure's slope (MPa/K) | α (10⁻⁶/K) |
| --- | --- | --- | --- |
| xx | 1.124 | 2.638 | 5.15 |
| yy | 1.110 | 2.606 | 23.32 |
| zz | 1.137 | 2.669 | 20.10 |
| yz | −0.154 | −0.361 | −4.20 |
| xz | −0.232 | −0.544 | −12.70 |
| xy | 0.004 | 0.009 | 6.63 |

The first three add up to a volume coefficient of 48.6×10⁻⁶/K, and the shears are engineering strains. The tensor's principal values are 2.5, 19.9, 26.2×10⁻⁶/K. Zero-point motion alone swells the static cell by 0.73% in volume. The heat capacity at constant pressure adds T·V·α·C·α, which is 0.0443 k per atom at 300 K.

| T (K) | γ = αBV/Cv | α along a (10⁻⁶/K) | along b | along c | α volume | Volume over the static one (%) | Cp (J/(K mol of atoms)) |
| --- | --- | --- | --- | --- | --- | --- | --- |
| 30 | 1.165 | −1.03 | 4.11 | 5.95 | 7.71 | 0.731 | 3.074 |
| 40 | 1.283 | −0.88 | 7.16 | 8.48 | 13.27 | 0.742 | 4.805 |
| 50 | 1.325 | −0.57 | 9.84 | 10.50 | 18.22 | 0.758 | 6.392 |
| 75 | 1.316 | 0.35 | 14.56 | 14.04 | 27.35 | 0.816 | 9.675 |
| 100 | 1.268 | 1.21 | 17.33 | 16.34 | 33.25 | 0.892 | 12.237 |
| 125 | 1.220 | 2.00 | 19.08 | 17.95 | 37.37 | 0.980 | 14.311 |
| 150 | 1.180 | 2.69 | 20.25 | 19.12 | 40.38 | 1.078 | 16.013 |
| 200 | 1.125 | 3.80 | 21.67 | 20.66 | 44.45 | 1.291 | 18.554 |
| 250 | 1.090 | 4.59 | 22.47 | 21.58 | 46.95 | 1.520 | 20.273 |
| 300 | 1.069 | 5.15 | 22.95 | 22.16 | 48.57 | 1.759 | 21.464 |
| 350 | 1.054 | 5.54 | 23.26 | 22.54 | 49.67 | 2.005 | 22.321 |
| 400 | 1.043 | 5.83 | 23.48 | 22.80 | 50.43 | 2.255 | 22.962 |
| 450 | 1.035 | 6.04 | 23.63 | 22.99 | 50.98 | 2.509 | 23.460 |
| 500 | 1.029 | 6.20 | 23.73 | 23.13 | 51.39 | 2.765 | 23.860 |
| 600 | 1.020 | 6.42 | 23.88 | 23.32 | 51.95 | 3.282 | 24.470 |
| 700 | 1.014 | 6.56 | 23.97 | 23.44 | 52.29 | 3.803 | 24.923 |
| 800 | 1.010 | 6.65 | 24.02 | 23.52 | 52.52 | 4.327 | 25.284 |
| 900 | 1.006 | 6.72 | 24.06 | 23.57 | 52.68 | 4.853 | 25.585 |
| 1000 | 1.004 | 6.77 | 24.09 | 23.61 | 52.80 | 5.380 | 25.846 |

Under 30 K the mesh is too coarse for the few modes that count.

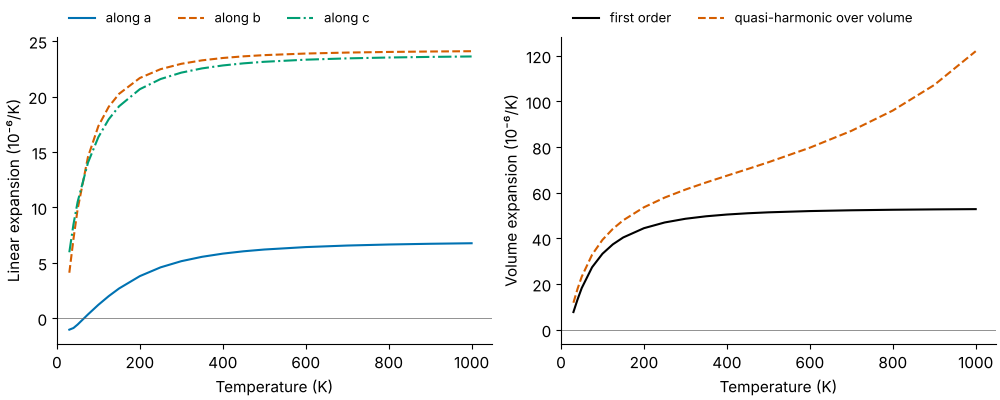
The coefficients of thermal expansion of ordering F2-1, along the conventional cell's axes to first order (left) and of its volume (right). The quasi-harmonic curve ends where its least free energy leaves the volumes in the fit, or at 1,000 K.

#### The quasi-harmonic approximation over volume

At each of these volumes the cell's shape and the atoms were relaxed in the static potential, and the phonons were calculated again. Energies are in meV per atom, the static one being measured from the static minimum.

| Change (%) | Volume (Å³/atom) | Static energy | Static pressure (GPa) | Lowest mode (THz) | Mean (THz) | Phonons' free energy at 0 K | 300 K | 600 K | 900 K | In the fit |
| --- | --- | --- | --- | --- | --- | --- | --- | --- | --- | --- |
| −3.5 | 14.399 | 3.18 | 2.032 | 0.23 | 8.392 | 52.06 | 7.51 | −105.94 | −257.34 | yes |
| −2.0 | 14.623 | 1.00 | 1.105 | 0.22 | 8.303 | 51.51 | 6.25 | −108.28 | −260.80 | yes |
| −1.0 | 14.772 | 0.24 | 0.535 | 0.22 | 8.246 | 51.15 | 5.42 | −109.81 | −263.06 | yes |
| 0.0 | 14.921 | 0.00 | 0.000 | 0.22 | 8.187 | 50.79 | 4.50 | −111.53 | −265.61 | yes |
| 1.0 | 15.071 | 0.24 | −0.503 | 0.22 | 8.128 | 50.42 | 3.53 | −113.36 | −268.32 | yes |
| 2.0 | 15.220 | 0.92 | −0.964 | 0.21 | 8.078 | 50.11 | 2.71 | −114.90 | −270.59 | yes |
| 3.5 | 15.444 | 2.73 | −1.601 | 0.21 | 7.995 | 49.60 | 1.24 | −117.69 | −274.73 | yes |
| 5.0 | 15.667 | 5.36 | −2.158 | 0.20 | 7.925 | 49.16 | −0.07 | −120.18 | −278.43 | yes |
| 7.0 | 15.966 | 9.99 | −2.790 | 0.18 | 7.838 | 48.62 | −1.91 | −123.71 | −283.70 | yes |
| 9.5 | 16.339 | 17.14 | −3.283 | 0.16 | 7.772 | 48.21 | −4.02 | −127.86 | −289.90 | yes |

The static energy is fitted by a third-order Birch–Murnaghan curve, which gives the calculated pressures within 0.12 GPa, and the phonons' free energy by a parabola, which misses it at 300 K by at most 0.077 meV per atom. Their sum F is least at the equilibrium volume. There B = V·∂²F/∂V², α = (∂s/∂V)/B with s the entropy, and Cp = Cv + T·V·B·α².

| T (K) | Volume (Å³/atom) | B (GPa) | α volume (10⁻⁶/K) | The same to first order | Cp (J/(K mol of atoms)) |
| --- | --- | --- | --- | --- | --- |
| 0 | 15.0252 | 51.3 | 0.0 | 0.0 | 0.000 |
| 50 | 15.0325 | 50.8 | 23.2 | 18.2 | 6.486 |
| 75 | 15.0432 | 50.3 | 32.8 | 27.3 | 9.770 |
| 100 | 15.0568 | 49.7 | 39.4 | 33.3 | 12.335 |
| 125 | 15.0723 | 49.2 | 44.1 | 37.4 | 14.414 |
| 150 | 15.0897 | 48.6 | 47.9 | 40.4 | 16.122 |
| 200 | 15.1285 | 47.4 | 53.6 | 44.5 | 18.678 |
| 250 | 15.1707 | 46.2 | 57.9 | 47.0 | 20.416 |
| 300 | 15.2158 | 45.0 | 61.4 | 48.6 | 21.634 |
| 350 | 15.2638 | 43.7 | 64.5 | 49.7 | 22.524 |
| 400 | 15.3143 | 42.5 | 67.4 | 50.4 | 23.209 |
| 450 | 15.3671 | 41.2 | 70.4 | 51.0 | 23.760 |
| 500 | 15.4224 | 39.9 | 73.3 | 51.4 | 24.226 |
| 600 | 15.5407 | 37.2 | 79.7 | 51.9 | 25.007 |
| 700 | 15.6707 | 34.5 | 87.1 | 52.3 | 25.701 |
| 800 | 15.8147 | 31.6 | 96.0 | 52.5 | 26.397 |
| 900 | 15.9757 | 28.6 | 107.2 | 52.7 | 27.168 |
| 1000 | 16.1590 | 25.3 | 122.0 | 52.8 | 28.106 |

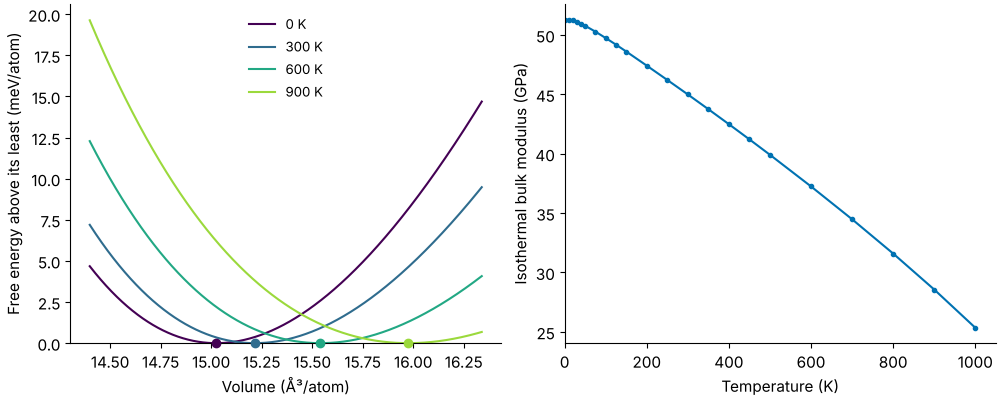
The fitted quasi-harmonic free energy of ordering F2-1 against volume, each curve measured from its own lowest value, with a dot on each minimum that lies inside the range (left). The bulk modulus is the curvature at the minimum (right).

#### Error bars

The first-order calculation was repeated with a supercell of 1188 atoms, a mesh of 8×6×4 and strains of ±1.0%. Its lowest mode is 0.22 THz. At 300 K the two runs give the following.

| Run | α along a (10⁻⁶/K) | along b | along c | α volume | γ = αBV/Cv | Static B (GPa) | Cp (J/(K mol of atoms)) | Entropy (J/(K mol of atoms)) |
| --- | --- | --- | --- | --- | --- | --- | --- | --- |
| Main | 5.15 | 22.95 | 22.16 | 48.57 | 1.07 | 51.65 | 21.46 | 28.75 |
| Repeated | 7.15 | 28.25 | 16.80 | 52.02 | 1.14 | 51.52 | 21.49 | 28.75 |

The fit over volume was repeated without an outer volume.

| Fit | B (GPa) | α volume (10⁻⁶/K) |
| --- | --- | --- |
| All volumes | 44.99 | 61.36 |
| Without the smallest | 45.84 | 60.87 |
| Without the largest | 44.49 | 62.43 |

| Value | Source | Arithmetic | Change |
| --- | --- | --- | --- |
| Volume expansion, first order (10⁻⁶/K) | supercell, mesh and strain | 52.02 − 48.57 | 3.45 |
| Volume expansion, first order (10⁻⁶/K) | the two theories | 61.36 − 48.57 | 12.79 |
| Volume expansion, quasi-harmonic over volume (10⁻⁶/K) | the two theories | 48.57 − 61.36 | −12.79 |
| Volume expansion, quasi-harmonic over volume (10⁻⁶/K) | the fit's range | 62.43 − 61.36 | 1.07 |
| Grüneisen parameter, αBV/Cv | supercell, mesh and strain | 1.14 − 1.07 | 0.07 |
| Grüneisen parameter, αBV/Cv | the two theories | 12.79 × 0.0220, which is BV/Cv in 10⁶ K | 0.28 |
| Cp (J/(K mol of atoms)) | supercell, mesh and strain | 21.49 − 21.46 | 0.03 |
| Cp (J/(K mol of atoms)) | the expansion's bar | 2 × 13.25/48.57 × 0.37, which is Cp − Cv | 0.20 |
| Vibrational entropy (J/(K mol of atoms)) | supercell, mesh and strain | 28.75 − 28.75 | 0.00 |
| Static bulk modulus (GPa) | supercell, mesh and strain | 51.52 − 51.65 | −0.13 |
| Bulk modulus, quasi-harmonic over volume (GPa) | the fit's range | 45.84 − 44.99 | 0.85 |

A value's bar is the root of the sum of the squares of its changes, and at least one in the last place that is printed.

### The polymorph's values

| At 300 K | Value | Error bar | The bar covers |
| --- | --- | --- | --- |
| Volume expansion, first order (10⁻⁶/K) | 48.6 | ±13.2 | supercell, mesh and strain; the two theories |
| Volume expansion, quasi-harmonic over volume (10⁻⁶/K) | 61.4 | ±12.8 | the two theories; the fit's range |
| Grüneisen parameter, αBV/Cv | 1.07 | ±0.29 | supercell, mesh and strain; the two theories |
| Cp (J/(K mol of atoms)) | 21.46 | ±0.20 | supercell, mesh and strain; the expansion's bar |
| Vibrational entropy (J/(K mol of atoms)) | 28.75 | ±0.01 | supercell, mesh and strain |
| Static bulk modulus (GPa) | 51.7 | ±0.1 | supercell, mesh and strain |
| Bulk modulus, quasi-harmonic over volume (GPa) | 45.0 | ±0.8 | the fit's range |
| Cp (J/(g K)) | 0.319 | ±0.003 | supercell, mesh and strain; the expansion's bar |
| Debye temperature of the hot limit, from the mean square frequency (K) | 686 | not calculated | nothing |

The linear expansion of ordering F2-1 at 300 K, to first order and in 10⁻⁶/K, is:

| Run | Along a | Along b | Along c | Least principal value | Middle | Greatest |
| --- | --- | --- | --- | --- | --- | --- |
| Main | 5.1 | 23.0 | 22.2 | 2.5 | 19.9 | 26.2 |
| Repeated with other settings | 7.1 | 28.2 | 16.8 | 4.6 | 17.1 | 30.3 |

As a test, six supercells were drawn from the harmonic phonons' own distribution of displacements, with zero-point motion. This is the rms force that the harmonic constants miss in them, as a share of the whole, at the first of 100, 300 and 600 K where it passes 40%. The test's supercell is smaller than the phonons', and has harmonic constants of its own. A large share need not shift an element's mean frequency much.

| T (K) | All atoms of ordering F2-1 | O | F | Cd | Pb | Bi |
| --- | --- | --- | --- | --- | --- | --- |
| 100 | 68% | 75% | 27% | 27% | 21% | 23% |

Ordering F2-6's thermal expansion couldn't be calculated. To first order, warming to 300 K would strain it by 0.3% in the mean and 4.4% along one direction, and that theory is used only up to 1.7% and 3%. No bar covers anharmonicity beyond the quasi-harmonic level or the functional's error. The potential has no spins, so magnetic order, its heat capacity and its coupling to the lattice are left out. In ordering F2-1 68% of the rms force at 100 K isn't harmonic, so its values at that temperature and above are rough. No separate long-range electric term is added to the phonons, so the splitting of longitudinal from transverse optical modes is missing at Γ and rough near it. Values above room temperature assume that the phase survives.

The route over volume fits a parabola to the phonons' free energy and entropy. On the same volumes, other polynomials give:

| T (K) | Fit | Volume expansion (10⁻⁶/K) | Bulk modulus (GPa) |
| --- | --- | --- | --- |
| 900 | Parabola, as above | 107.2 | 28.6 |
| 900 | Cubic | 85.6 | 35.2 |
| 900 | Quartic | 87.9 | 34.2 |

So these quasi-harmonic values hang on the fit's order, which no bar covers. The higher orders also follow the noise more, so they don't replace the parabola's.

## Thermal conductivity of the lattice of polymorph F2

The phonons here are calculated in the learned interatomic potential that was used for the structure search.

Phonons carry heat in two ways. Each mode travels as a particle until it is scattered, which gives κ = Σ c·v·v·τ/V from its heat capacity c, group velocity v and lifetime τ. Where branches lie closer together than their widths, heat also passes between them like a wave. That second part, the coherence, comes from the terms of the Green–Kubo formula that join two different branches at one wave vector, each weighted by a Lorentzian of their difference in frequency with the sum of their widths. It is negligible in simple crystals, but its share grows with temperature, and it can dominate in large or soft cells. Both need the modes' widths, and so the cubic part of the energy.

Polymorph F2 is an ensemble of orderings. The values are for ordering F2-1 (P1, 36 atoms) and ordering F2-6 (P1, 36 atoms), which stand for 93% and 7% of its weight at 300 K, each for itself and for any uncalculated orderings that are assigned to it. Its values are their averages with those weights, scaled to add up to one, at every temperature, and a spread is their weighted standard deviation. Each is a periodic ordering, so disorder within a crystal isn't included.

### Ordering F2-1

The structure (36 atoms in the primitive cell) is at rest in the potential, and its harmonic constants come from a supercell of 2952 atoms.

#### How anharmonic it is

Six supercells were drawn at each temperature from the harmonic phonons' own distribution of displacements, with zero-point motion and without modes under 0.3 THz. The measure is the rms of the force that the harmonic constants miss, over the rms of the whole force. The test's supercell is smaller than the phonons', and has harmonic constants of its own. Perturbation theory is taken here to be rough where that passes 0.4.

| T (K) | All atoms | O | F | Cd | Pb | Bi |
| --- | --- | --- | --- | --- | --- | --- |
| 100 | 0.680 | 0.748 | 0.273 | 0.268 | 0.207 | 0.226 |
| 300 | 0.913 | 0.999 | 0.358 | 0.372 | 0.281 | 0.265 |
| 600 | 0.799 | 0.866 | 0.580 | 0.477 | 0.318 | 0.442 |

#### Third-order force constants

Each atom of the primitive cell was moved by ±0.03 Å along each axis, together with each atom within 5.41 Å of it, in a supercell of 144 atoms. That took 56,448 supercells. From the force F on a third atom, Φ = −[F(+,+) − F(+,−) − F(−,+) + F(−,−)]/(4h²), where h is the step. The constants were kept for the 33,276 ordered sets of three atoms, the first in the primitive cell, that all lie within that range of one another. They should not depend on the order of the three, and averaging over the orders changed them by 0.43%. They should also sum to zero over any one atom, since moving the whole crystal costs nothing. The cut-off breaks that rule slightly, and restoring it changed them by 0.53%.

#### Widths

A mode decays into two others, or merges with one, at a rate given by the golden rule, and its width is that rate over 2π. The sum runs over a mesh of 144 wave vectors, of which 74 are distinct, with tetrahedra for the conservation of energy. Natural isotopes add a width that doesn't depend on temperature. Widths here are full widths in THz, and a lifetime is τ = 1/(2π × width). These are the optical modes at Γ. The rule fails for a mode that is wider than its frequency, and overstates the isotopes' width in a flat branch. No separate long-range electric term is added to the phonons, so the splitting of longitudinal from transverse optical modes is missing at Γ and rough near it.

| Mode | THz | Width at 100 K | 300 K | 600 K | From isotopes | Lifetime at 300 K (ps) |
| --- | --- | --- | --- | --- | --- | --- |
| 4 | 1.12 | 0.0175 | 0.0623 | 0.1277 | 0.0000 | 2.55 |
| 5 | 1.23 | 0.0486 | 0.1653 | 0.3356 | 0.0001 | 0.962 |
| 6 | 1.42 | 0.0386 | 0.1374 | 0.2806 | 0.0000 | 1.16 |
| 7 | 1.58 | 0.0555 | 0.1936 | 0.3945 | 0.0000 | 0.822 |
| 8 | 1.75 | 0.0757 | 0.2584 | 0.5248 | 0.0001 | 0.616 |
| 9 | 1.82 | 0.0680 | 0.2366 | 0.4816 | 0.0002 | 0.672 |
| 10 | 1.83 | 0.0731 | 0.2538 | 0.5170 | 0.0001 | 0.627 |
| 11 | 1.90 | 0.0411 | 0.1466 | 0.2996 | 0.0001 | 1.08 |
| 12 | 2.07 | 0.0282 | 0.1052 | 0.2164 | 0.0003 | 1.51 |
| 13 | 2.12 | 0.0337 | 0.1207 | 0.2471 | 0.0002 | 1.32 |
| 14 | 2.15 | 0.0281 | 0.1032 | 0.2124 | 0.0002 | 1.54 |
| 15 | 2.21 | 0.0457 | 0.1606 | 0.3280 | 0.0002 | 0.989 |
| 16 | 2.35 | 0.0637 | 0.2253 | 0.4598 | 0.0004 | 0.705 |
| 17 | 2.38 | 0.1067 | 0.3634 | 0.7389 | 0.0004 | 0.437 |
| 18 | 2.47 | 0.0593 | 0.2047 | 0.4167 | 0.0001 | 0.777 |
| 19 | 2.53 | 0.0543 | 0.1863 | 0.3801 | 0.0003 | 0.853 |
| 20 | 2.62 | 0.0336 | 0.1276 | 0.2632 | 0.0004 | 1.24 |
| 21 | 2.73 | 0.0582 | 0.1992 | 0.4064 | 0.0001 | 0.799 |
| 22 | 2.77 | 0.0284 | 0.1045 | 0.2155 | 0.0004 | 1.52 |
| 23 | 2.82 | 0.0374 | 0.1370 | 0.2821 | 0.0004 | 1.16 |
| 24 | 2.86 | 0.0492 | 0.1692 | 0.3460 | 0.0003 | 0.939 |
| 25 | 2.97 | 0.0436 | 0.1497 | 0.3060 | 0.0005 | 1.06 |
| 26 | 3.02 | 0.0331 | 0.1173 | 0.2412 | 0.0013 | 1.34 |
| 27 | 3.06 | 0.0690 | 0.2320 | 0.4722 | 0.0005 | 0.685 |
| 28 | 3.13 | 0.1217 | 0.3871 | 0.7821 | 0.0005 | 0.411 |
| 29 | 3.22 | 0.0604 | 0.2063 | 0.4215 | 0.0002 | 0.771 |
| 30 | 3.32 | 0.0815 | 0.2757 | 0.5618 | 0.0001 | 0.577 |
| 31 | 3.40 | 0.0758 | 0.2399 | 0.4844 | 0.0003 | 0.662 |
| 32 | 3.46 | 0.1781 | 0.5400 | 1.0838 | 0.0005 | 0.294 |
| 33 | 3.54 | 0.0756 | 0.2393 | 0.4834 | 0.0010 | 0.662 |
| 34 | 3.64 | 0.1350 | 0.4220 | 0.8525 | 0.0004 | 0.377 |
| 35 | 3.69 | 0.1127 | 0.3554 | 0.7180 | 0.0006 | 0.447 |
| 36 | 3.79 | 0.1385 | 0.4474 | 0.9064 | 0.0004 | 0.355 |
| 37 | 3.90 | 0.0965 | 0.3034 | 0.6138 | 0.0002 | 0.524 |
| 38 | 4.01 | 0.1290 | 0.3871 | 0.7777 | 0.0018 | 0.409 |
| 39 | 4.12 | 0.1142 | 0.3488 | 0.7028 | 0.0008 | 0.455 |
| 40 | 4.29 | 0.1044 | 0.3390 | 0.6892 | 0.0007 | 0.469 |
| 41 | 4.36 | 0.0793 | 0.2612 | 0.5331 | 0.0005 | 0.608 |
| 42 | 4.49 | 0.1451 | 0.4303 | 0.8621 | 0.0015 | 0.369 |
| 43 | 4.70 | 0.1148 | 0.3650 | 0.7398 | 0.0010 | 0.435 |
| 44 | 4.73 | 0.1006 | 0.3307 | 0.6738 | 0.0006 | 0.480 |
| 45 | 4.79 | 0.1467 | 0.4574 | 0.9242 | 0.0004 | 0.348 |
| 46 | 4.95 | 0.1126 | 0.3767 | 0.7690 | 0.0005 | 0.422 |
| 47 | 5.03 | 0.1291 | 0.4098 | 0.8311 | 0.0005 | 0.388 |
| 48 | 5.09 | 0.0822 | 0.2711 | 0.5536 | 0.0002 | 0.587 |
| 49 | 5.15 | 0.1090 | 0.3684 | 0.7553 | 0.0011 | 0.431 |
| 50 | 5.37 | 0.0888 | 0.2820 | 0.5727 | 0.0009 | 0.563 |
| 51 | 5.42 | 0.1036 | 0.3520 | 0.7222 | 0.0006 | 0.451 |
| 52 | 5.62 | 0.1511 | 0.4714 | 0.9540 | 0.0012 | 0.337 |
| 53 | 5.67 | 0.0752 | 0.2579 | 0.5310 | 0.0005 | 0.616 |
| 54 | 5.91 | 0.1007 | 0.3327 | 0.6789 | 0.0007 | 0.477 |
| 55 | 5.97 | 0.1508 | 0.4845 | 0.9846 | 0.0007 | 0.328 |
| 56 | 6.12 | 0.1815 | 0.5680 | 1.1527 | 0.0002 | 0.280 |
| 57 | 6.35 | 0.1263 | 0.4272 | 0.8790 | 0.0015 | 0.371 |
| 58 | 6.70 | 0.1266 | 0.4227 | 0.8692 | 0.0024 | 0.374 |
| 59 | 6.87 | 0.1378 | 0.4574 | 0.9380 | 0.0010 | 0.347 |
| 60 | 6.93 | 0.1588 | 0.5010 | 1.0189 | 0.0002 | 0.318 |
| 61 | 7.09 | 0.1394 | 0.4547 | 0.9309 | 0.0000 | 0.350 |
| 62 | 7.32 | 0.1959 | 0.6324 | 1.2954 | 0.0009 | 0.251 |
| 63 | 7.41 | 0.1662 | 0.5043 | 1.0206 | 0.0009 | 0.315 |
| 64 | 7.57 | 0.1465 | 0.4687 | 0.9559 | 0.0003 | 0.339 |
| 65 | 7.90 | 0.1575 | 0.4833 | 0.9804 | 0.0002 | 0.329 |
| 66 | 8.19 | 0.2004 | 0.5993 | 1.2100 | 0.0005 | 0.265 |
| 67 | 8.35 | 0.1881 | 0.5865 | 1.1970 | 0.0003 | 0.271 |
| 68 | 8.57 | 0.1674 | 0.5439 | 1.1135 | 0.0002 | 0.292 |
| 69 | 8.65 | 0.2113 | 0.6263 | 1.2636 | 0.0001 | 0.254 |
| 70 | 8.90 | 0.1642 | 0.4697 | 0.9414 | 0.0010 | 0.338 |
| 71 | 8.95 | 0.1769 | 0.5475 | 1.1162 | 0.0015 | 0.290 |
| 72 | 9.16 | 0.2278 | 0.6892 | 1.3996 | 0.0004 | 0.231 |
| 73 | 9.43 | 0.2416 | 0.7275 | 1.4725 | 0.0000 | 0.219 |
| 74 | 9.58 | 0.1790 | 0.5226 | 1.0549 | 0.0009 | 0.304 |
| 75 | 9.70 | 0.2150 | 0.5565 | 1.1004 | 0.0013 | 0.285 |
| 76 | 10.14 | 0.2188 | 0.6140 | 1.2315 | 0.0001 | 0.259 |
| 77 | 10.54 | 0.2198 | 0.5859 | 1.1647 | 0.0009 | 0.271 |
| 78 | 10.70 | 0.2150 | 0.5963 | 1.1951 | 0.0008 | 0.267 |
| 79 | 10.91 | 0.2129 | 0.6036 | 1.2122 | 0.0006 | 0.263 |
| 80 | 11.08 | 0.2477 | 0.6516 | 1.2963 | 0.0004 | 0.244 |
| 81 | 11.39 | 0.2077 | 0.5210 | 1.0263 | 0.0016 | 0.305 |
| 82 | 11.47 | 0.2241 | 0.5976 | 1.1881 | 0.0028 | 0.265 |
| 83 | 11.71 | 0.2335 | 0.6396 | 1.2801 | 0.0009 | 0.248 |
| 84 | 12.07 | 0.2349 | 0.6100 | 1.2089 | 0.0010 | 0.260 |
| 85 | 12.29 | 0.2352 | 0.6371 | 1.2794 | 0.0020 | 0.249 |
| 86 | 12.45 | 0.1888 | 0.4934 | 0.9817 | 0.0016 | 0.322 |
| 87 | 12.79 | 0.2165 | 0.5512 | 1.0895 | 0.0006 | 0.288 |
| 88 | 13.05 | 0.3065 | 0.7528 | 1.4768 | 0.0006 | 0.211 |
| 89 | 13.26 | 0.2192 | 0.5404 | 1.0619 | 0.0017 | 0.294 |
| 90 | 13.42 | 0.2541 | 0.6441 | 1.2711 | 0.0028 | 0.246 |
| 91 | 13.91 | 0.1741 | 0.4176 | 0.8154 | 0.0015 | 0.380 |
| 92 | 14.28 | 0.2379 | 0.5792 | 1.1367 | 0.0013 | 0.274 |
| 93 | 14.41 | 0.2306 | 0.5426 | 1.0582 | 0.0009 | 0.293 |
| 94 | 14.81 | 0.2606 | 0.6052 | 1.1768 | 0.0053 | 0.261 |
| 95 | 15.15 | 0.2815 | 0.6719 | 1.3124 | 0.0037 | 0.236 |
| 96 | 15.57 | 0.2686 | 0.6139 | 1.1884 | 0.0011 | 0.259 |
| 97 | 15.89 | 0.2418 | 0.5230 | 0.9994 | 0.0038 | 0.302 |
| 98 | 16.19 | 0.2243 | 0.4879 | 0.9334 | 0.0014 | 0.325 |
| 99 | 16.49 | 0.2384 | 0.5176 | 0.9902 | 0.0023 | 0.306 |
| 100 | 17.05 | 0.2525 | 0.5385 | 1.0269 | 0.0049 | 0.293 |
| 101 | 17.15 | 0.2616 | 0.5141 | 0.9628 | 0.0097 | 0.304 |
| 102 | 17.46 | 0.1796 | 0.3625 | 0.6819 | 0.0066 | 0.431 |
| 103 | 18.23 | 0.2088 | 0.4295 | 0.8103 | 0.0000 | 0.371 |
| 104 | 18.46 | 0.2067 | 0.3890 | 0.7198 | 0.0221 | 0.387 |
| 105 | 19.02 | 0.2724 | 0.4738 | 0.8611 | 0.0188 | 0.323 |
| 106 | 19.61 | 0.2561 | 0.4775 | 0.8781 | 0.0999 | 0.276 |
| 107 | 47.71 | 0.0000 | 0.0001 | 0.0001 | the rule fails | none |
| 108 | 48.19 | 0.0000 | 0.0001 | 0.0002 | the rule fails | none |

Over the whole mesh at 300 K, with the branches numbered by frequency and the means weighted by heat capacity:

| Branch | Mean THz | Heat capacity (kJ/(m³ K)) | Mean speed (km/s) | Mean width (THz) | Particle conductivity (mW/(m K)) |
| --- | --- | --- | --- | --- | --- |
| 1 | 0.91 | 25.5 | 0.880 | 0.0866 | 49.7 |
| 2 | 1.05 | 25.5 | 1.004 | 0.0846 | 74.2 |
| 3 | 1.22 | 25.4 | 0.912 | 0.1039 | 38.3 |
| 4 | 1.35 | 25.6 | 0.676 | 0.1183 | 11.4 |
| 5 | 1.48 | 25.6 | 0.561 | 0.1369 | 5.1 |
| 6 | 1.58 | 25.6 | 0.476 | 0.1546 | 4.3 |
| 7 | 1.70 | 25.5 | 0.358 | 0.1835 | 1.5 |
| 8 | 1.78 | 25.5 | 0.334 | 0.1739 | 1.2 |
| 9 | 1.85 | 25.5 | 0.284 | 0.1668 | 1.1 |
| 10 | 1.92 | 25.5 | 0.294 | 0.1736 | 1.0 |
| 11 | 1.98 | 25.5 | 0.247 | 0.1752 | 0.7 |
| 12 | 2.05 | 25.5 | 0.265 | 0.1690 | 0.9 |
| 13 | 2.10 | 25.5 | 0.243 | 0.1667 | 0.7 |
| 14 | 2.16 | 25.4 | 0.227 | 0.1774 | 0.6 |
| 15 | 2.22 | 25.4 | 0.258 | 0.1565 | 0.8 |
| 16 | 2.29 | 25.4 | 0.269 | 0.1657 | 0.8 |
| 17 | 2.35 | 25.4 | 0.263 | 0.1593 | 0.8 |
| 18 | 2.42 | 25.4 | 0.234 | 0.1485 | 0.6 |
| 19 | 2.48 | 25.4 | 0.228 | 0.1922 | 0.7 |
| 20 | 2.56 | 25.3 | 0.284 | 0.1641 | 0.9 |
| 21 | 2.64 | 25.3 | 0.319 | 0.1635 | 1.1 |
| 22 | 2.71 | 25.3 | 0.307 | 0.1745 | 1.0 |
| 23 | 2.79 | 25.3 | 0.292 | 0.1608 | 0.9 |
| 24 | 2.85 | 25.3 | 0.282 | 0.1657 | 0.9 |
| 25 | 2.92 | 25.2 | 0.294 | 0.1698 | 0.9 |
| 26 | 3.00 | 25.2 | 0.294 | 0.1817 | 0.9 |
| 27 | 3.09 | 25.2 | 0.325 | 0.2151 | 0.8 |
| 28 | 3.17 | 25.2 | 0.308 | 0.2218 | 0.8 |
| 29 | 3.26 | 25.1 | 0.352 | 0.2540 | 0.9 |
| 30 | 3.35 | 25.1 | 0.340 | 0.3206 | 0.6 |
| 31 | 3.44 | 25.1 | 0.301 | 0.3913 | 0.4 |
| 32 | 3.53 | 25.0 | 0.287 | 0.4073 | 0.4 |
| 33 | 3.61 | 25.0 | 0.311 | 0.3984 | 0.5 |
| 34 | 3.70 | 25.0 | 0.345 | 0.3860 | 0.5 |
| 35 | 3.78 | 24.9 | 0.311 | 0.3943 | 0.4 |
| 36 | 3.86 | 24.9 | 0.320 | 0.3872 | 0.5 |
| 37 | 3.96 | 24.9 | 0.283 | 0.3848 | 0.4 |
| 38 | 4.04 | 24.8 | 0.308 | 0.3922 | 0.4 |
| 39 | 4.13 | 24.8 | 0.288 | 0.3848 | 0.4 |
| 40 | 4.25 | 24.7 | 0.271 | 0.4305 | 0.3 |
| 41 | 4.36 | 24.7 | 0.313 | 0.4091 | 0.4 |
| 42 | 4.47 | 24.6 | 0.319 | 0.4177 | 0.5 |
| 43 | 4.61 | 24.6 | 0.350 | 0.3600 | 0.6 |
| 44 | 4.71 | 24.5 | 0.264 | 0.3473 | 0.4 |
| 45 | 4.79 | 24.5 | 0.269 | 0.3632 | 0.3 |
| 46 | 4.88 | 24.4 | 0.323 | 0.3427 | 0.5 |
| 47 | 4.96 | 24.4 | 0.322 | 0.3455 | 0.5 |
| 48 | 5.05 | 24.3 | 0.249 | 0.3582 | 0.3 |
| 49 | 5.15 | 24.3 | 0.357 | 0.3511 | 0.6 |
| 50 | 5.30 | 24.2 | 0.409 | 0.3765 | 0.7 |
| 51 | 5.45 | 24.1 | 0.368 | 0.3481 | 0.6 |
| 52 | 5.62 | 24.0 | 0.400 | 0.3811 | 0.7 |
| 53 | 5.79 | 23.9 | 0.421 | 0.4074 | 0.7 |
| 54 | 5.95 | 23.8 | 0.380 | 0.4335 | 0.5 |
| 55 | 6.13 | 23.7 | 0.472 | 0.4821 | 0.7 |
| 56 | 6.33 | 23.6 | 0.508 | 0.5077 | 0.9 |
| 57 | 6.52 | 23.5 | 0.372 | 0.4478 | 0.5 |
| 58 | 6.70 | 23.4 | 0.355 | 0.4396 | 0.4 |
| 59 | 6.85 | 23.3 | 0.381 | 0.4574 | 0.5 |
| 60 | 6.99 | 23.2 | 0.379 | 0.4866 | 0.5 |
| 61 | 7.17 | 23.1 | 0.403 | 0.5025 | 0.5 |
| 62 | 7.34 | 22.9 | 0.402 | 0.4903 | 0.5 |
| 63 | 7.48 | 22.8 | 0.398 | 0.5235 | 0.5 |
| 64 | 7.66 | 22.7 | 0.438 | 0.5277 | 0.5 |
| 65 | 7.90 | 22.5 | 0.535 | 0.5446 | 0.7 |
| 66 | 8.14 | 22.4 | 0.342 | 0.5166 | 0.3 |
| 67 | 8.31 | 22.2 | 0.430 | 0.5978 | 0.4 |
| 68 | 8.51 | 22.1 | 0.443 | 0.6338 | 0.5 |
| 69 | 8.76 | 21.9 | 0.471 | 0.5549 | 0.6 |
| 70 | 8.93 | 21.7 | 0.300 | 0.5118 | 0.3 |
| 71 | 9.09 | 21.6 | 0.340 | 0.5499 | 0.3 |
| 72 | 9.22 | 21.5 | 0.324 | 0.5105 | 0.3 |
| 73 | 9.54 | 21.2 | 0.544 | 0.6410 | 0.6 |
| 74 | 9.73 | 21.1 | 0.610 | 0.6127 | 0.8 |
| 75 | 10.01 | 20.8 | 0.690 | 0.5885 | 1.2 |
| 76 | 10.31 | 20.6 | 0.573 | 0.6525 | 0.7 |
| 77 | 10.56 | 20.4 | 0.454 | 0.5811 | 0.5 |
| 78 | 10.76 | 20.2 | 0.520 | 0.5976 | 0.7 |
| 79 | 11.11 | 19.9 | 0.469 | 0.5987 | 0.5 |
| 80 | 11.29 | 19.7 | 0.332 | 0.5526 | 0.4 |
| 81 | 11.44 | 19.6 | 0.427 | 0.5567 | 0.4 |
| 82 | 11.68 | 19.4 | 0.567 | 0.5910 | 0.6 |
| 83 | 11.95 | 19.1 | 0.540 | 0.5955 | 0.7 |
| 84 | 12.15 | 18.9 | 0.514 | 0.5820 | 0.6 |
| 85 | 12.39 | 18.7 | 0.584 | 0.5920 | 0.7 |
| 86 | 12.66 | 18.5 | 0.454 | 0.5552 | 0.5 |
| 87 | 12.92 | 18.2 | 0.571 | 0.6077 | 0.6 |
| 88 | 13.22 | 17.9 | 0.489 | 0.6704 | 0.5 |
| 89 | 13.43 | 17.7 | 0.524 | 0.5724 | 0.6 |
| 90 | 13.60 | 17.6 | 0.513 | 0.6179 | 0.5 |
| 91 | 13.88 | 17.3 | 0.542 | 0.5698 | 0.7 |
| 92 | 14.23 | 17.0 | 0.504 | 0.6200 | 0.5 |
| 93 | 14.51 | 16.7 | 0.553 | 0.5578 | 0.6 |
| 94 | 14.81 | 16.4 | 0.423 | 0.5835 | 0.3 |
| 95 | 15.18 | 16.1 | 0.539 | 0.5735 | 0.5 |
| 96 | 15.49 | 15.8 | 0.607 | 0.5689 | 0.8 |
| 97 | 15.81 | 15.5 | 0.567 | 0.5132 | 0.7 |
| 98 | 16.32 | 15.0 | 0.679 | 0.4897 | 1.0 |
| 99 | 16.82 | 14.5 | 0.573 | 0.5254 | 0.7 |
| 100 | 17.12 | 14.2 | 0.420 | 0.4999 | 0.3 |
| 101 | 17.31 | 14.1 | 0.415 | 0.4999 | 0.4 |
| 102 | 17.55 | 13.9 | 0.426 | 0.5239 | 0.5 |
| 103 | 18.40 | 13.1 | 0.328 | 0.4296 | 0.2 |
| 104 | 18.73 | 12.8 | 0.443 | 0.3868 | 0.6 |
| 105 | 19.13 | 12.4 | 0.456 | 0.4745 | 0.4 |
| 106 | 19.68 | 11.9 | 0.323 | 0.5157 | 0.2 |
| 107 | 47.69 | 0.7 | 0.043 | the rule fails | 0.0 |
| 108 | 48.16 | 0.7 | 0.044 | the rule fails | 0.0 |

The heat capacity comes to 2.35 MJ/(m³ K), and the last column to 0.244 W/(m K). The mean mode moves at 0.40 km/s and has a width of 0.38 THz, against a mean spacing between branches of 48.19/108 = 0.45 THz. Weighted by the particle conductivity, the median speed is 1.50 km/s, the median lifetime 4.6 ps and the median mean free path 6.9 nm.

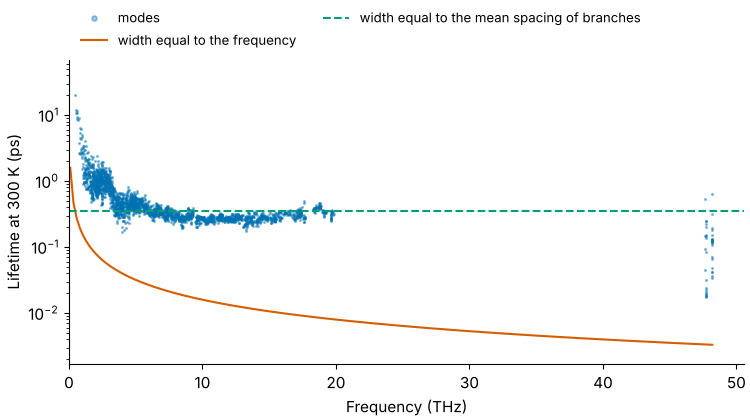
The lifetimes at 300 K of 2,500 modes of ordering F2-1, picked at random from the mesh's distinct wave vectors. Modes below the dashed line overlap their neighbours, as do some above it where branches crowd. Below the solid line a mode would hardly oscillate, and none of those drawn lies there. The short lifetimes in flat branches from 47.7 THz up are probably artefacts of the rule for isotopes, which fails there.

#### The conductivity

Conductivities are in W/(m K). x, y and z are the Cartesian axes in which the conventional cell's unit vectors are a = (1.000, 0.000, 0.000), b = (−0.049, 0.999, 0.000), c = (−0.178, −0.056, 0.982).

| T (K) | xx | yy | zz | yz | xz | xy | Mean as particles | Mean between branches | Mean in total | Width ÷ frequency, capped at 100%, mean by heat capacity |
| --- | --- | --- | --- | --- | --- | --- | --- | --- | --- | --- |
| 50 | 2.568 | 1.813 | 1.329 | −0.110 | −0.079 | −0.062 | 1.828 | 0.076 | 1.903 | 1.0% |
| 100 | 1.260 | 0.860 | 0.764 | −0.027 | −0.044 | −0.028 | 0.739 | 0.222 | 0.962 | 2.4% |
| 150 | 1.030 | 0.707 | 0.702 | −0.008 | −0.039 | −0.028 | 0.479 | 0.334 | 0.813 | 3.6% |
| 200 | 0.954 | 0.666 | 0.699 | −0.001 | −0.038 | −0.030 | 0.360 | 0.413 | 0.773 | 4.8% |
| 300 | 0.898 | 0.646 | 0.714 | 0.006 | −0.039 | −0.032 | 0.244 | 0.509 | 0.753 | 7.0% |
| 400 | 0.871 | 0.641 | 0.725 | 0.009 | −0.039 | −0.035 | 0.185 | 0.561 | 0.745 | 9.2% |
| 500 | 0.852 | 0.638 | 0.732 | 0.011 | −0.038 | −0.036 | 0.149 | 0.592 | 0.740 | 11.4% |
| 600 | 0.837 | 0.636 | 0.736 | 0.013 | −0.038 | −0.037 | 0.124 | 0.612 | 0.736 | 13.5% |
| 750 | 0.819 | 0.633 | 0.738 | 0.015 | −0.036 | −0.038 | 0.100 | 0.630 | 0.730 | 16.8% |
| 900 | 0.804 | 0.632 | 0.739 | 0.017 | −0.035 | −0.039 | 0.083 | 0.642 | 0.725 | 20.1% |

At 300 K the principal values are 0.642, 0.706 and 0.910, and the terms between branches give 68% of the mean. From 300 to 600 K the mean goes as T to the power −0.03, where particles with a classical heat capacity would give −1. The value at 50 K hangs on few modes, and is the least sure.

With the heat capacity C, the mean conductivity gives the diffusivity κ/C, which sets how fast a change of temperature spreads, and the effusivity √(κC), which sets how much heat a surface takes up.

| T (K) | κ (W/(m K)) | C (MJ/(m³ K)) | Diffusivity (mm²/s) | Effusivity (W √s/(m² K)) |
| --- | --- | --- | --- | --- |
| 100 | 0.962 | 1.35 | 0.710 | 1140 |
| 300 | 0.753 | 2.35 | 0.321 | 1330 |
| 600 | 0.736 | 2.63 | 0.280 | 1390 |

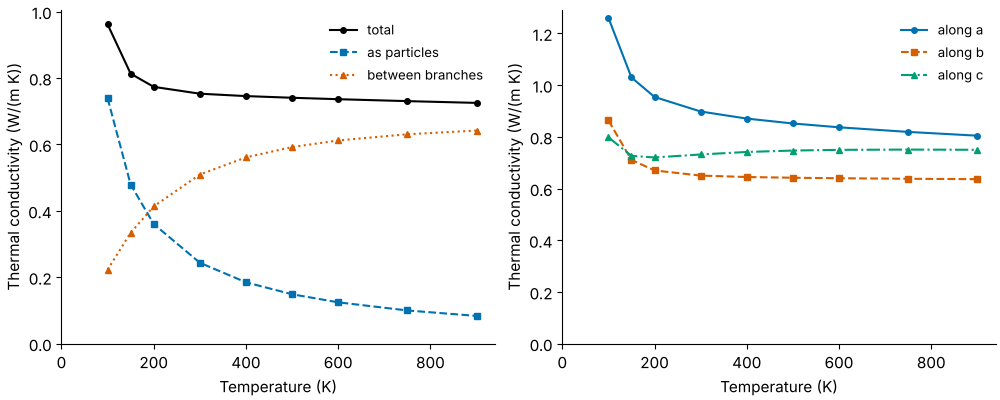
The lattice's thermal conductivity of ordering F2-1, from the first run (on a mesh, with Lorentzian lines), as the mean over directions with its two parts (left), and in total along the conventional cell's axes (right).

#### Which phonons carry it

| Frequency (THz) | Particle conductivity at 300 K (mW/(m K)) |
| --- | --- |
| 0.00 to 2.41 | 193.1 |
| 2.41 to 4.82 | 16.9 |
| 4.82 to 7.23 | 9.0 |
| 7.23 to 9.64 | 5.7 |
| 9.64 to 12.05 | 6.4 |
| 12.05 to 14.46 | 5.3 |
| 14.46 to 16.87 | 4.5 |
| 16.87 to 19.28 | 2.4 |
| 19.28 to 21.69 | 0.2 |
| 21.69 to 24.10 | 0.0 |
| 24.10 to 26.51 | 0.0 |
| 26.51 to 28.92 | 0.0 |
| 28.92 to 31.33 | 0.0 |
| 31.33 to 33.74 | 0.0 |
| 33.74 to 36.15 | 0.0 |
| 36.15 to 38.56 | 0.0 |
| 38.56 to 40.97 | 0.0 |
| 40.97 to 43.38 | 0.0 |
| 43.38 to 45.79 | 0.0 |
| 45.79 to 48.20 | 0.0 |

| Mean free path up to (nm) | Share of the particle conductivity |
| --- | --- |
| 0.12 | 2.1% |
| 0.24 | 11.8% |
| 0.48 | 21.4% |
| 0.96 | 27.1% |
| 1.9 | 32.1% |
| 3.9 | 39.0% |
| 7.7 | 51.0% |
| 15 | 64.5% |
| 31 | 93.3% |

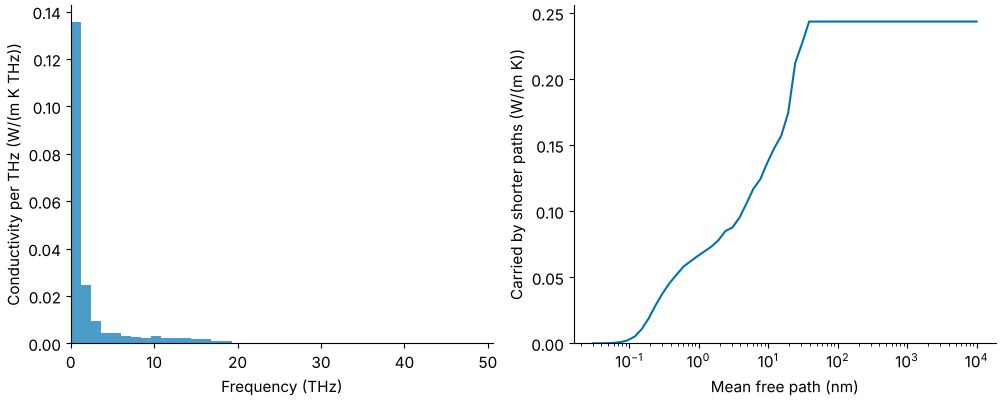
Which phonons of ordering F2-1 carry the particle part of the conductivity at 300 K, by frequency (left) and accumulated over mean free path (right). Half of it comes from under 0.9 THz, and half from paths shorter than 6.9 nm.

Walls a distance L apart add a rate of about v/L to each mode. This is the mean conductivity with them, taking the terms between branches as unchanged, beside that of an isotopically pure crystal.

| T (K) | Large crystal | L = 10 nm | L = 30 nm | L = 100 nm | L = 1,000 nm | No isotopes |
| --- | --- | --- | --- | --- | --- | --- |
| 100 | 0.962 | 0.485 | 0.617 | 0.771 | 0.931 | 0.963 |
| 300 | 0.753 | 0.658 | 0.699 | 0.730 | 0.750 | 0.756 |
| 600 | 0.736 | 0.703 | 0.720 | 0.730 | 0.735 | unbounded in this theory |

#### Convergence

At 300 K, as means over directions in W/(m K):

| Run | Wave vectors | Range of the constants (Å) | As particles | Between branches | Total |
| --- | --- | --- | --- | --- | --- |
| Main | 144 | 5.41 | 0.244 | 0.509 | 0.753 |
| Coarser mesh | 48 | 5.41 | 0.179 | 0.507 | 0.686 |
| Coarser mesh and shorter range | 48 | 4.43 | 0.169 | 0.508 | 0.676 |

The runs' differences give an error bar on the mean at 300 K. Where the finer mesh gives more, what a mesh misses is taken to go as its spacing.

| Source | Arithmetic | Change (W/(m K)) |
| --- | --- | --- |
| Mesh, carried on to an endless one | (0.753 − 0.686)/(∛(144/48) − 1) | 0.151 |
| Range of the constants | 0.676 − 0.686 | −0.010 |

The root of the sum of their squares is 0.151 W/(m K).

A finite mesh misses the longest sound waves, and relaxation times treat collisions that keep the crystal momentum as if they resisted the flow. Both tend to make the value too low, and leaving out four-phonon scattering and defects makes it too high.

### Ordering F2-6

The structure (36 atoms in the primitive cell) is at rest in the potential, and its harmonic constants come from a supercell of 3024 atoms.

#### How anharmonic it is

Six supercells were drawn at each temperature from the harmonic phonons' own distribution of displacements, with zero-point motion and without modes under 0.3 THz. The measure is the rms of the force that the harmonic constants miss, over the rms of the whole force. The test's supercell is smaller than the phonons', and has harmonic constants of its own. Perturbation theory is taken here to be rough where that passes 0.4.

| T (K) | All atoms | O | F | Cd | Pb | Bi |
| --- | --- | --- | --- | --- | --- | --- |
| 100 | 0.639 | 0.689 | 0.222 | 0.256 | 0.228 | 0.210 |
| 300 | 0.906 | 0.978 | 0.331 | 0.326 | 0.283 | 0.263 |
| 600 | 0.802 | 0.880 | 0.567 | 0.467 | 0.412 | 0.516 |

#### Third-order force constants

Each atom of the primitive cell was moved by ±0.03 Å along each axis, together with each atom within 5.28 Å of it, in a supercell of 144 atoms. That took 53,352 supercells. From the force F on a third atom, Φ = −[F(+,+) − F(+,−) − F(−,+) + F(−,−)]/(4h²), where h is the step. The constants were kept for the 29,628 ordered sets of three atoms, the first in the primitive cell, that all lie within that range of one another. They should not depend on the order of the three, and averaging over the orders changed them by 0.38%. They should also sum to zero over any one atom, since moving the whole crystal costs nothing. The cut-off breaks that rule slightly, and restoring it changed them by 0.55%.

#### Widths

A mode decays into two others, or merges with one, at a rate given by the golden rule, and its width is that rate over 2π. The sum runs over a mesh of 144 wave vectors, of which 74 are distinct, with tetrahedra for the conservation of energy. Natural isotopes add a width that doesn't depend on temperature. Widths here are full widths in THz, and a lifetime is τ = 1/(2π × width). These are the optical modes at Γ. The rule fails for a mode that is wider than its frequency, and overstates the isotopes' width in a flat branch. No separate long-range electric term is added to the phonons, so the splitting of longitudinal from transverse optical modes is missing at Γ and rough near it.

| Mode | THz | Width at 100 K | 300 K | 600 K | From isotopes | Lifetime at 300 K (ps) |
| --- | --- | --- | --- | --- | --- | --- |
| 4 | 1.08 | overdamped | overdamped | overdamped | 0.0000 | overdamped |
| 5 | 1.31 | 0.0141 | 0.0513 | 0.1054 | 0.0000 | 3.10 |
| 6 | 1.41 | 0.1168 | 0.3721 | 0.7491 | 0.0001 | 0.428 |
| 7 | 1.52 | 0.1248 | 0.4058 | 0.8193 | 0.0000 | 0.392 |
| 8 | 1.80 | 0.1410 | 0.4381 | 0.8807 | 0.0001 | 0.363 |
| 9 | 1.91 | 0.0326 | 0.1251 | 0.2598 | 0.0001 | 1.27 |
| 10 | 1.94 | 0.0347 | 0.1260 | 0.2583 | 0.0000 | 1.26 |
| 11 | 2.13 | 0.3935 | 1.1907 | overdamped | 0.0001 | 0.134 |
| 12 | 2.17 | 0.1252 | 0.3935 | 0.7929 | 0.0001 | 0.404 |
| 13 | 2.27 | 0.1342 | 0.4200 | 0.8464 | 0.0001 | 0.379 |
| 14 | 2.27 | 0.7621 | 2.2581 | overdamped | 0.0002 | 0.0705 |
| 15 | 2.32 | 1.0873 | overdamped | overdamped | 0.0005 | overdamped |
| 16 | 2.41 | 0.7604 | 2.2578 | overdamped | 0.0004 | 0.0705 |
| 17 | 2.50 | 0.0501 | 0.1660 | 0.3371 | 0.0003 | 0.957 |
| 18 | 2.52 | 0.1528 | 0.4900 | 0.9886 | 0.0004 | 0.325 |
| 19 | 2.58 | 0.0817 | 0.2836 | 0.5774 | 0.0007 | 0.560 |
| 20 | 2.65 | 0.0780 | 0.2619 | 0.5321 | 0.0008 | 0.606 |
| 21 | 2.70 | 0.2286 | 0.7091 | 1.4260 | 0.0012 | 0.224 |
| 22 | 2.79 | 0.0338 | 0.1224 | 0.2520 | 0.0008 | 1.29 |
| 23 | 2.85 | 0.0328 | 0.1282 | 0.2661 | 0.0013 | 1.23 |
| 24 | 2.98 | 0.0659 | 0.2190 | 0.4451 | 0.0002 | 0.726 |
| 25 | 2.98 | 0.0948 | 0.2987 | 0.6015 | 0.0007 | 0.532 |
| 26 | 3.07 | 0.0681 | 0.2289 | 0.4660 | 0.0017 | 0.690 |
| 27 | 3.17 | 0.1305 | 0.4091 | 0.8256 | 0.0004 | 0.389 |
| 28 | 3.23 | 0.0477 | 0.1638 | 0.3350 | 0.0007 | 0.968 |
| 29 | 3.39 | 0.0435 | 0.1482 | 0.3030 | 0.0005 | 1.07 |
| 30 | 3.44 | 0.0807 | 0.2664 | 0.5418 | 0.0006 | 0.596 |
| 31 | 3.53 | 0.0803 | 0.2536 | 0.5122 | 0.0007 | 0.626 |
| 32 | 3.65 | 0.0979 | 0.3261 | 0.6638 | 0.0006 | 0.487 |
| 33 | 3.65 | 0.0559 | 0.1936 | 0.3967 | 0.0004 | 0.820 |
| 34 | 3.69 | 0.0645 | 0.2214 | 0.4528 | 0.0008 | 0.716 |
| 35 | 3.78 | 0.1316 | 0.4306 | 0.8745 | 0.0006 | 0.369 |
| 36 | 3.92 | 0.2086 | 0.6363 | 1.2769 | 0.0018 | 0.249 |
| 37 | 3.99 | 0.0897 | 0.2997 | 0.6120 | 0.0004 | 0.530 |
| 38 | 4.13 | 0.0812 | 0.2727 | 0.5557 | 0.0008 | 0.582 |
| 39 | 4.19 | 0.0683 | 0.2478 | 0.5132 | 0.0001 | 0.642 |
| 40 | 4.28 | 0.0983 | 0.3184 | 0.6467 | 0.0006 | 0.499 |
| 41 | 4.38 | 0.1012 | 0.3373 | 0.6888 | 0.0005 | 0.471 |
| 42 | 4.53 | 0.1190 | 0.3717 | 0.7515 | 0.0002 | 0.428 |
| 43 | 4.74 | 0.1017 | 0.3314 | 0.6737 | 0.0013 | 0.478 |
| 44 | 4.82 | 0.1321 | 0.4406 | 0.8982 | 0.0006 | 0.361 |
| 45 | 4.87 | 0.3102 | 0.9077 | 1.8165 | 0.0006 | 0.175 |
| 46 | 4.95 | 0.2552 | 0.7554 | 1.5137 | 0.0012 | 0.210 |
| 47 | 5.05 | 0.0830 | 0.2611 | 0.5287 | 0.0005 | 0.608 |
| 48 | 5.17 | 0.0830 | 0.2666 | 0.5420 | 0.0002 | 0.596 |
| 49 | 5.24 | 0.1389 | 0.4453 | 0.9053 | 0.0003 | 0.357 |
| 50 | 5.32 | 0.0966 | 0.3176 | 0.6479 | 0.0008 | 0.500 |
| 51 | 5.40 | 0.1150 | 0.3580 | 0.7239 | 0.0015 | 0.443 |
| 52 | 5.43 | 0.1068 | 0.3328 | 0.6742 | 0.0011 | 0.477 |
| 53 | 5.55 | 0.0905 | 0.2951 | 0.6010 | 0.0009 | 0.538 |
| 54 | 5.85 | 0.1670 | 0.5626 | 1.1549 | 0.0003 | 0.283 |
| 55 | 5.95 | 0.1339 | 0.4426 | 0.9071 | 0.0028 | 0.357 |
| 56 | 6.09 | 0.1209 | 0.4085 | 0.8397 | 0.0004 | 0.389 |
| 57 | 6.41 | 0.1599 | 0.5124 | 1.0446 | 0.0003 | 0.310 |
| 58 | 6.47 | 0.1764 | 0.5654 | 1.1531 | 0.0004 | 0.281 |
| 59 | 6.72 | 0.1476 | 0.5059 | 1.0365 | 0.0000 | 0.315 |
| 60 | 6.89 | 0.1644 | 0.5228 | 1.0654 | 0.0001 | 0.304 |
| 61 | 7.03 | 0.1988 | 0.5937 | 1.1977 | 0.0003 | 0.268 |
| 62 | 7.16 | 0.1404 | 0.4525 | 0.9267 | 0.0004 | 0.351 |
| 63 | 7.56 | 0.1805 | 0.5611 | 1.1383 | 0.0001 | 0.284 |
| 64 | 7.70 | 0.1411 | 0.4734 | 0.9750 | 0.0002 | 0.336 |
| 65 | 8.11 | 0.1941 | 0.6038 | 1.2297 | 0.0007 | 0.263 |
| 66 | 8.13 | 0.1362 | 0.4385 | 0.9016 | 0.0011 | 0.362 |
| 67 | 8.40 | 0.1992 | 0.6005 | 1.2166 | 0.0012 | 0.264 |
| 68 | 8.71 | 0.1714 | 0.5350 | 1.0928 | 0.0005 | 0.297 |
| 69 | 8.84 | 0.1814 | 0.5132 | 1.0294 | 0.0014 | 0.309 |
| 70 | 9.14 | 0.1586 | 0.4947 | 1.0162 | 0.0004 | 0.321 |
| 71 | 9.27 | 0.1686 | 0.5094 | 1.0313 | 0.0006 | 0.312 |
| 72 | 9.48 | 0.1816 | 0.5267 | 1.0620 | 0.0007 | 0.302 |
| 73 | 9.60 | 0.1851 | 0.5154 | 1.0340 | 0.0003 | 0.309 |
| 74 | 9.69 | 0.1975 | 0.5562 | 1.1177 | 0.0004 | 0.286 |
| 75 | 9.91 | 0.2765 | 0.7430 | 1.4821 | 0.0006 | 0.214 |
| 76 | 10.44 | 0.2200 | 0.5891 | 1.1751 | 0.0012 | 0.270 |
| 77 | 10.54 | 0.1853 | 0.4912 | 0.9765 | 0.0005 | 0.324 |
| 78 | 10.68 | 0.1852 | 0.5087 | 1.0189 | 0.0002 | 0.313 |
| 79 | 10.94 | 0.1846 | 0.4980 | 0.9935 | 0.0009 | 0.319 |
| 80 | 11.20 | 0.2325 | 0.6458 | 1.2943 | 0.0009 | 0.246 |
| 81 | 11.30 | 0.2112 | 0.5841 | 1.1694 | 0.0011 | 0.272 |
| 82 | 11.46 | 0.1839 | 0.5131 | 1.0291 | 0.0004 | 0.310 |
| 83 | 11.56 | 0.2808 | 0.6886 | 1.3521 | 0.0010 | 0.231 |
| 84 | 11.67 | 0.1985 | 0.5173 | 1.0280 | 0.0013 | 0.307 |
| 85 | 11.99 | 0.2678 | 0.6671 | 1.3140 | 0.0004 | 0.238 |
| 86 | 12.24 | 0.2211 | 0.5432 | 1.0666 | 0.0019 | 0.292 |
| 87 | 12.55 | 0.2149 | 0.5665 | 1.1268 | 0.0006 | 0.281 |
| 88 | 12.63 | 0.1594 | 0.4485 | 0.9035 | 0.0015 | 0.354 |
| 89 | 12.92 | 0.1905 | 0.5603 | 1.1397 | 0.0029 | 0.283 |
| 90 | 13.13 | 0.2174 | 0.5668 | 1.1268 | 0.0028 | 0.279 |
| 91 | 13.82 | 0.2201 | 0.5488 | 1.0809 | 0.0022 | 0.289 |
| 92 | 14.23 | 0.1810 | 0.4563 | 0.9008 | 0.0026 | 0.347 |
| 93 | 14.45 | 0.2195 | 0.5118 | 0.9959 | 0.0000 | 0.311 |
| 94 | 14.78 | 0.2040 | 0.4942 | 0.9677 | 0.0006 | 0.322 |
| 95 | 15.38 | 0.2782 | 0.6589 | 1.2840 | 0.0018 | 0.241 |
| 96 | 15.97 | 0.2753 | 0.5962 | 1.1424 | 0.0018 | 0.266 |
| 97 | 16.50 | 0.2894 | 0.6600 | 1.2742 | 0.0031 | 0.240 |
| 98 | 16.57 | 0.3434 | 0.6688 | 1.2513 | 0.0017 | 0.237 |
| 99 | 16.98 | 0.2904 | 0.5696 | 1.0652 | 0.0086 | 0.275 |
| 100 | 17.19 | 0.2058 | 0.4085 | 0.7662 | 0.0052 | 0.385 |
| 101 | 17.57 | 0.2361 | 0.4587 | 0.8554 | 0.0037 | 0.344 |
| 102 | 17.70 | 0.2304 | 0.4605 | 0.8639 | 0.0016 | 0.344 |
| 103 | 18.00 | 0.2386 | 0.4501 | 0.8331 | 0.0139 | 0.343 |
| 104 | 18.34 | 0.2359 | 0.4292 | 0.7888 | 0.0013 | 0.370 |
| 105 | 18.88 | 0.2142 | 0.3820 | 0.6981 | 0.0040 | 0.412 |
| 106 | 19.02 | 0.1873 | 0.3476 | 0.6396 | 0.0332 | 0.418 |
| 107 | 47.71 | 0.0000 | 0.0000 | 0.0001 | the rule fails | none |
| 108 | 47.83 | 0.0000 | 0.0000 | 0.0001 | 0.5163 | 0.308 |

Over the whole mesh at 300 K, with the branches numbered by frequency and the means weighted by heat capacity:

| Branch | Mean THz | Heat capacity (kJ/(m³ K)) | Mean speed (km/s) | Mean width (THz) | Particle conductivity (mW/(m K)) |
| --- | --- | --- | --- | --- | --- |
| 1 | 0.93 | 25.9 | 0.910 | overdamped | 21.6 |
| 2 | 1.09 | 25.8 | 1.158 | 0.5474 | 35.5 |
| 3 | 1.25 | 25.8 | 0.949 | overdamped | 8.9 |
| 4 | 1.39 | 26.0 | 0.769 | 0.7067 | 5.9 |
| 5 | 1.50 | 26.0 | 0.707 | 0.4405 | 5.8 |
| 6 | 1.62 | 25.9 | 0.635 | 0.2246 | 10.7 |
| 7 | 1.73 | 25.9 | 0.457 | 0.1539 | 2.7 |
| 8 | 1.84 | 25.9 | 0.346 | 0.2356 | 1.3 |
| 9 | 1.92 | 25.9 | 0.364 | 0.4681 | 1.3 |
| 10 | 1.99 | 25.9 | 0.307 | 0.5781 | 0.5 |
| 11 | 2.06 | 25.9 | 0.325 | 0.8158 | 0.4 |
| 12 | 2.13 | 25.8 | 0.309 | 0.8540 | 0.3 |
| 13 | 2.19 | 25.8 | 0.271 | 1.1020 | 0.2 |
| 14 | 2.27 | 25.8 | 0.281 | 1.5564 | 0.3 |
| 15 | 2.33 | 25.8 | 0.270 | overdamped | 0.1 |
| 16 | 2.40 | 25.8 | 0.299 | 1.2347 | 0.3 |
| 17 | 2.46 | 25.8 | 0.254 | 0.7880 | 0.3 |
| 18 | 2.53 | 25.7 | 0.292 | 0.4547 | 0.6 |
| 19 | 2.60 | 25.7 | 0.285 | 0.3903 | 0.6 |
| 20 | 2.66 | 25.7 | 0.326 | 0.2526 | 0.9 |
| 21 | 2.72 | 25.7 | 0.270 | 0.2812 | 0.5 |
| 22 | 2.79 | 25.7 | 0.301 | 0.1962 | 0.9 |
| 23 | 2.87 | 25.6 | 0.249 | 0.1893 | 0.6 |
| 24 | 2.93 | 25.6 | 0.267 | 0.2251 | 0.6 |
| 25 | 3.01 | 25.6 | 0.236 | 0.2226 | 0.4 |
| 26 | 3.08 | 25.6 | 0.282 | 0.2216 | 0.6 |
| 27 | 3.18 | 25.5 | 0.301 | 0.2790 | 0.6 |
| 28 | 3.26 | 25.5 | 0.334 | 0.2774 | 0.7 |
| 29 | 3.36 | 25.5 | 0.336 | 0.2663 | 0.8 |
| 30 | 3.46 | 25.4 | 0.290 | 0.2917 | 0.5 |
| 31 | 3.54 | 25.4 | 0.270 | 0.2836 | 0.4 |
| 32 | 3.61 | 25.4 | 0.303 | 0.2682 | 0.6 |
| 33 | 3.70 | 25.3 | 0.332 | 0.3382 | 0.6 |
| 34 | 3.79 | 25.3 | 0.322 | 0.3922 | 0.6 |
| 35 | 3.87 | 25.3 | 0.302 | 0.4563 | 0.4 |
| 36 | 3.93 | 25.2 | 0.277 | 0.4264 | 0.4 |
| 37 | 4.04 | 25.2 | 0.360 | 0.3030 | 0.7 |
| 38 | 4.14 | 25.2 | 0.303 | 0.3011 | 0.6 |
| 39 | 4.25 | 25.1 | 0.364 | 0.3290 | 0.7 |
| 40 | 4.36 | 25.1 | 0.289 | 0.3374 | 0.4 |
| 41 | 4.48 | 25.0 | 0.306 | 0.3824 | 0.4 |
| 42 | 4.57 | 25.0 | 0.268 | 0.4269 | 0.3 |
| 43 | 4.66 | 24.9 | 0.338 | 0.4441 | 0.4 |
| 44 | 4.76 | 24.9 | 0.358 | 0.4366 | 0.5 |
| 45 | 4.85 | 24.8 | 0.283 | 0.4275 | 0.3 |
| 46 | 4.93 | 24.8 | 0.279 | 0.4126 | 0.3 |
| 47 | 5.01 | 24.7 | 0.304 | 0.3803 | 0.4 |
| 48 | 5.10 | 24.7 | 0.317 | 0.3943 | 0.4 |
| 49 | 5.21 | 24.6 | 0.357 | 0.3522 | 0.6 |
| 50 | 5.31 | 24.6 | 0.299 | 0.3422 | 0.4 |
| 51 | 5.41 | 24.5 | 0.326 | 0.3269 | 0.5 |
| 52 | 5.51 | 24.5 | 0.310 | 0.3259 | 0.5 |
| 53 | 5.66 | 24.4 | 0.419 | 0.4165 | 0.6 |
| 54 | 5.81 | 24.3 | 0.468 | 0.4745 | 0.8 |
| 55 | 5.99 | 24.2 | 0.366 | 0.4657 | 0.4 |
| 56 | 6.14 | 24.1 | 0.362 | 0.4681 | 0.5 |
| 57 | 6.33 | 24.0 | 0.443 | 0.4616 | 0.7 |
| 58 | 6.52 | 23.8 | 0.524 | 0.4917 | 0.9 |
| 59 | 6.80 | 23.7 | 0.397 | 0.4947 | 0.5 |
| 60 | 7.03 | 23.5 | 0.535 | 0.5482 | 0.9 |
| 61 | 7.26 | 23.3 | 0.657 | 0.5561 | 1.1 |
| 62 | 7.43 | 23.2 | 0.548 | 0.5264 | 0.8 |
| 63 | 7.67 | 23.0 | 0.433 | 0.5648 | 0.5 |
| 64 | 7.91 | 22.9 | 0.519 | 0.5892 | 0.7 |
| 65 | 8.17 | 22.7 | 0.377 | 0.5611 | 0.4 |
| 66 | 8.33 | 22.5 | 0.406 | 0.5465 | 0.5 |
| 67 | 8.59 | 22.3 | 0.612 | 0.5729 | 0.9 |
| 68 | 8.86 | 22.1 | 0.556 | 0.5310 | 0.8 |
| 69 | 9.01 | 22.0 | 0.550 | 0.5447 | 0.8 |
| 70 | 9.32 | 21.8 | 0.400 | 0.5351 | 0.4 |
| 71 | 9.42 | 21.7 | 0.353 | 0.5528 | 0.3 |
| 72 | 9.54 | 21.6 | 0.399 | 0.5331 | 0.4 |
| 73 | 9.73 | 21.4 | 0.415 | 0.5378 | 0.4 |
| 74 | 9.92 | 21.2 | 0.586 | 0.5720 | 0.8 |
| 75 | 10.17 | 21.0 | 0.567 | 0.5512 | 1.0 |
| 76 | 10.37 | 20.8 | 0.447 | 0.5485 | 0.5 |
| 77 | 10.56 | 20.7 | 0.529 | 0.5477 | 0.7 |
| 78 | 10.79 | 20.5 | 0.472 | 0.5929 | 0.5 |
| 79 | 11.02 | 20.3 | 0.484 | 0.5688 | 0.5 |
| 80 | 11.29 | 20.0 | 0.551 | 0.5878 | 0.7 |
| 81 | 11.48 | 19.8 | 0.508 | 0.5735 | 0.6 |
| 82 | 11.66 | 19.7 | 0.394 | 0.5863 | 0.4 |
| 83 | 11.83 | 19.5 | 0.485 | 0.6058 | 0.5 |
| 84 | 12.00 | 19.4 | 0.459 | 0.6086 | 0.5 |
| 85 | 12.27 | 19.1 | 0.331 | 0.5953 | 0.3 |
| 86 | 12.49 | 18.9 | 0.481 | 0.5766 | 0.5 |
| 87 | 12.80 | 18.6 | 0.585 | 0.5099 | 0.8 |
| 88 | 12.99 | 18.4 | 0.629 | 0.5441 | 0.9 |
| 89 | 13.20 | 18.2 | 0.500 | 0.5499 | 0.6 |
| 90 | 13.62 | 17.8 | 1.006 | 0.5556 | 2.6 |
| 91 | 13.94 | 17.5 | 0.732 | 0.5426 | 1.4 |
| 92 | 14.29 | 17.2 | 0.503 | 0.5363 | 0.6 |
| 93 | 14.67 | 16.8 | 0.664 | 0.5740 | 0.9 |
| 94 | 14.98 | 16.5 | 0.534 | 0.5642 | 0.7 |
| 95 | 15.27 | 16.2 | 0.551 | 0.6006 | 0.6 |
| 96 | 15.80 | 15.7 | 1.158 | 0.5822 | 2.5 |
| 97 | 16.20 | 15.3 | 0.913 | 0.5669 | 1.5 |
| 98 | 16.50 | 15.1 | 0.870 | 0.5371 | 1.4 |
| 99 | 16.93 | 14.6 | 0.445 | 0.5589 | 0.4 |
| 100 | 17.16 | 14.4 | 0.515 | 0.5130 | 0.5 |
| 101 | 17.41 | 14.2 | 0.631 | 0.5094 | 0.8 |
| 102 | 17.95 | 13.7 | 0.415 | 0.4304 | 0.4 |
| 103 | 18.19 | 13.5 | 0.466 | 0.4663 | 0.5 |
| 104 | 18.56 | 13.1 | 0.527 | 0.4545 | 0.6 |
| 105 | 18.95 | 12.8 | 0.250 | 0.4097 | 0.1 |
| 106 | 19.17 | 12.6 | 0.356 | 0.4513 | 0.3 |
| 107 | 47.68 | 0.7 | 0.070 | the rule fails | 0.0 |
| 108 | 47.80 | 0.7 | 0.073 | 0.5853 | 0.0 |

The heat capacity comes to 2.38 MJ/(m³ K), and the last column to 0.154 W/(m K). The mean mode moves at 0.44 km/s. Weighted by the particle conductivity, the median speed is 1.30 km/s, the median lifetime 1.2 ps and the median mean free path 1.1 nm.

#### The conductivity

Conductivities are in W/(m K). x, y and z are the Cartesian axes in which the conventional cell's unit vectors are a = (1.000, −0.001, −0.001), b = (−0.063, 0.998, 0.000), c = (−0.176, −0.041, 0.983).

| T (K) | xx | yy | zz | yz | xz | xy | Mean as particles | Mean between branches | Mean in total | Width ÷ frequency, capped at 100%, mean by heat capacity |
| --- | --- | --- | --- | --- | --- | --- | --- | --- | --- | --- |
| 50 | 1.364 | 0.855 | 0.668 | −0.050 | −0.039 | −0.072 | 0.855 | 0.107 | 0.962 | 4.9% |
| 100 | 0.848 | 0.537 | 0.559 | −0.021 | −0.029 | −0.027 | 0.394 | 0.254 | 0.648 | 7.1% |
| 150 | 0.790 | 0.526 | 0.594 | −0.014 | −0.030 | −0.021 | 0.274 | 0.363 | 0.637 | 8.6% |
| 200 | 0.791 | 0.547 | 0.634 | −0.010 | −0.031 | −0.020 | 0.216 | 0.441 | 0.657 | 9.9% |
| 300 | 0.800 | 0.584 | 0.694 | −0.004 | −0.033 | −0.019 | 0.154 | 0.538 | 0.693 | 12.7% |
| 400 | 0.798 | 0.605 | 0.735 | 0.001 | −0.035 | −0.020 | 0.120 | 0.593 | 0.713 | 15.2% |
| 500 | 0.791 | 0.618 | 0.765 | 0.006 | −0.037 | −0.021 | 0.098 | 0.627 | 0.725 | 17.7% |
| 600 | 0.783 | 0.626 | 0.791 | 0.011 | −0.039 | −0.022 | 0.082 | 0.651 | 0.733 | 20.0% |
| 750 | 0.770 | 0.633 | 0.823 | 0.020 | −0.043 | −0.024 | 0.067 | 0.675 | 0.742 | 23.4% |
| 900 | 0.758 | 0.636 | 0.853 | 0.028 | −0.047 | −0.026 | 0.056 | 0.693 | 0.749 | 26.7% |

At 300 K the principal values are 0.582, 0.686 and 0.810, and the terms between branches give 78% of the mean. From 300 to 600 K the mean goes as T to the power 0.08, where particles with a classical heat capacity would give −1. The value at 50 K hangs on few modes, and is the least sure.

With the heat capacity C, the mean conductivity gives the diffusivity κ/C, which sets how fast a change of temperature spreads, and the effusivity √(κC), which sets how much heat a surface takes up.

| T (K) | κ (W/(m K)) | C (MJ/(m³ K)) | Diffusivity (mm²/s) | Effusivity (W √s/(m² K)) |
| --- | --- | --- | --- | --- |
| 100 | 0.648 | 1.36 | 0.476 | 940 |
| 300 | 0.693 | 2.38 | 0.291 | 1280 |
| 600 | 0.733 | 2.67 | 0.275 | 1400 |

#### Which phonons carry it

| Frequency (THz) | Particle conductivity at 300 K (mW/(m K)) |
| --- | --- |
| 0.00 to 2.39 | 95.5 |
| 2.39 to 4.78 | 15.8 |
| 4.78 to 7.18 | 9.1 |
| 7.18 to 9.57 | 7.4 |
| 9.57 to 11.96 | 7.0 |
| 11.96 to 14.35 | 8.0 |
| 14.35 to 16.74 | 7.5 |
| 16.74 to 19.14 | 3.6 |
| 19.14 to 21.53 | 0.2 |
| 21.53 to 23.92 | 0.0 |
| 23.92 to 26.31 | 0.0 |
| 26.31 to 28.70 | 0.0 |
| 28.70 to 31.10 | 0.0 |
| 31.10 to 33.49 | 0.0 |
| 33.49 to 35.88 | 0.0 |
| 35.88 to 38.27 | 0.0 |
| 38.27 to 40.66 | 0.0 |
| 40.66 to 43.05 | 0.0 |
| 43.05 to 45.45 | 0.0 |
| 45.45 to 47.84 | 0.0 |

| Mean free path up to (nm) | Share of the particle conductivity |
| --- | --- |
| 0.060 | 0.5% |
| 0.12 | 3.9% |
| 0.24 | 20.1% |
| 0.48 | 37.9% |
| 0.96 | 46.4% |
| 1.9 | 56.9% |
| 3.9 | 63.2% |
| 7.7 | 73.3% |
| 15 | 84.3% |

Walls a distance L apart add a rate of about v/L to each mode. This is the mean conductivity with them, taking the terms between branches as unchanged, beside that of an isotopically pure crystal.

| T (K) | Large crystal | L = 10 nm | L = 30 nm | L = 100 nm | L = 1,000 nm | No isotopes |
| --- | --- | --- | --- | --- | --- | --- |
| 100 | 0.648 | 0.451 | 0.517 | 0.580 | 0.638 | 0.649 |
| 300 | 0.693 | 0.655 | 0.673 | 0.685 | 0.692 | unbounded in this theory |
| 600 | 0.733 | 0.721 | 0.727 | 0.731 | 0.733 | unbounded in this theory |

#### Convergence

At 300 K, as means over directions in W/(m K):

| Run | Wave vectors | Range of the constants (Å) | As particles | Between branches | Total |
| --- | --- | --- | --- | --- | --- |
| Main | 144 | 5.28 | 0.154 | 0.538 | 0.693 |
| Coarser mesh | 48 | 5.28 | 0.108 | 0.537 | 0.644 |
| Coarser mesh and shorter range | 48 | 4.32 | 0.108 | 0.534 | 0.642 |

The runs' differences give an error bar on the mean at 300 K. Where the finer mesh gives more, what a mesh misses is taken to go as its spacing.

| Source | Arithmetic | Change (W/(m K)) |
| --- | --- | --- |
| Mesh, carried on to an endless one | (0.693 − 0.644)/(∛(144/48) − 1) | 0.111 |
| Range of the constants | 0.642 − 0.644 | −0.002 |

The root of the sum of their squares is 0.111 W/(m K).

A finite mesh misses the longest sound waves, and relaxation times treat collisions that keep the crystal momentum as if they resisted the flow. Both tend to make the value too low, and leaving out four-phonon scattering and defects makes it too high.

### The polymorph's values

| T (K) | Mean over directions (W/(m K)) | Share from coherence between branches | Spread among orderings |
| --- | --- | --- | --- |
| 100 | 0.939 | 24% | 0.081 |
| 200 | 0.765 | 54% | 0.030 |
| 300 | 0.748 | 68% | 0.015 |
| 600 | 0.736 | 84% | 0.00076 |
| 900 | 0.727 | 89% | 0.0062 |

At 300 K the mean is 0.75 ± 0.15 W/(m K). That bar is the mean's alone, and covers the mesh and the range of the third-order constants, but those constants weren't tested against DFT for ordering F2-1 or ordering F2-6. It doesn't cover the harmonic supercell's size, four-phonon scattering, the shift of frequencies with temperature or defects, which may matter more.

At 300 K ordering F2-1 conducts 0.898, 0.650 and 0.732 W/(m K) along its conventional axes a, b and c. Half of its particle part comes from mean free paths under 6.9 nm, and grains of 30 nm would bring the average over the orderings down to 0.697 W/(m K).

The error bar is the weighted mean of the orderings' own, which are 0.151 for ordering F2-1 and 0.111 for ordering F2-6. In ordering F2-6 the modes' widths at 300 K average 13% of their frequencies, counting none as over 100%, and modes wider than their frequency hold 2.9% of the heat capacity. The theory takes the widths to be small, so the value is far rougher than its bar. The potential has no spins, so magnetic order, its heat capacity and its coupling to the lattice are left out. In ordering F2-1 68% of the rms force at 100 K isn't harmonic, so its values at that temperature and above are rough. In ordering F2-6 64% of the rms force at 100 K isn't harmonic, so its values at that temperature and above are rough. No separate long-range electric term is added to the phonons, so the splitting of longitudinal from transverse optical modes is missing at Γ and rough near it. The values are for a perfect crystal, and assume that the phase survives at each temperature.





Further known sources of error: the Lorentzian lines, which overstate the terms between branches.

## Inelastic neutron scattering of polymorph F2

The phonons here are calculated in the learned interatomic potential that was used for the structure search.

A neutron that creates a phonon loses that phonon's energy, so the scattering at each momentum transfer Q maps the spectrum. For one mode of angular frequency ω and eigenvector e, the strength is |Σ b·exp(−Q·U·Q/2)·(Q·e)/√m|²·(n + 1)·ħ/(2ω). Σ runs over the primitive cell's N atoms, b is the natural element's coherent scattering length in pymatgen's table, U the atom's mean square displacement, m its mass and n the mode's occupation. The dynamical matrix is taken at Q with the atoms' positions in its phases, so e already holds the phase factor through which the atoms interfere. S(Q, E) is the sum of the strengths in an energy bin, averaged over the directions of Q, and divided by N and by the bin's width. Modes under 0.1 THz are left out.

Polymorph F2 is an ensemble of orderings. This covers ordering F2-1 (P1, 36 atoms) and ordering F2-6 (P1, 36 atoms), which stand for 93% and 7% of its weight at 300 K, each for itself and for any uncalculated orderings that are assigned to it.

### Ordering F2-1

The phonons are the learned potential's, from a supercell of 2952 atoms. In each of 40 shells of Q, 0.25 1/Å thick, 100 vectors were drawn at random. The table gives S(Q, E) in thousandths of fm² per meV and atom, averaged over ranges of Q in 1/Å. Empty rows are skipped. Below the optical modes the scattering comes from few of the vectors, and is the least sure. Warming fills the low modes, but its thermal factor also weakens every one-phonon line, so the warm spectrum can lie under the cold one at high energies.

| Energy (meV) | 20 K, Q 0 to 2 | 20 K, Q 2 to 4 | 20 K, Q 4 to 6 | 20 K, Q 6 to 8 | 20 K, Q 8 to 10 | 300 K, Q 2 to 10 |
| --- | --- | --- | --- | --- | --- | --- |
| 0.0 to 2.6 | 0.3 | 6.7 | 17.1 | 32.4 | 54.3 | 169.6 |
| 2.6 to 5.2 | 1.7 | 27.3 | 60.0 | 114.8 | 182.8 | 360.1 |
| 5.2 to 7.8 | 4.2 | 50.7 | 112.1 | 208.1 | 292.0 | 359.2 |
| 7.8 to 10.4 | 7.5 | 61.5 | 156.7 | 274.2 | 349.5 | 297.4 |
| 10.4 to 13.0 | 4.8 | 36.8 | 97.1 | 172.9 | 219.2 | 163.1 |
| 13.0 to 15.5 | 4.5 | 32.9 | 82.4 | 141.5 | 185.1 | 110.1 |
| 15.5 to 18.1 | 4.2 | 27.8 | 69.2 | 119.8 | 159.3 | 85.2 |
| 18.1 to 20.7 | 3.4 | 23.0 | 56.0 | 97.6 | 134.9 | 71.2 |
| 20.7 to 23.3 | 1.9 | 14.7 | 37.1 | 64.4 | 98.6 | 53.3 |
| 23.3 to 25.9 | 1.4 | 13.6 | 34.1 | 59.4 | 84.9 | 45.7 |
| 25.9 to 28.5 | 1.5 | 14.4 | 36.5 | 64.0 | 92.0 | 47.7 |
| 28.5 to 31.1 | 1.9 | 15.6 | 39.4 | 69.7 | 100.9 | 50.6 |
| 31.1 to 33.7 | 1.3 | 9.9 | 25.6 | 45.2 | 61.2 | 30.8 |
| 33.7 to 36.3 | 1.3 | 10.0 | 26.6 | 43.2 | 66.8 | 31.2 |
| 36.3 to 38.9 | 1.5 | 10.4 | 29.0 | 49.9 | 70.6 | 32.5 |
| 38.9 to 41.5 | 1.2 | 7.3 | 20.0 | 35.1 | 49.8 | 23.0 |
| 41.5 to 44.0 | 1.1 | 7.5 | 19.3 | 32.3 | 49.8 | 22.2 |
| 44.0 to 46.6 | 0.9 | 6.0 | 16.0 | 28.5 | 38.8 | 18.3 |
| 46.6 to 49.2 | 1.4 | 7.7 | 20.1 | 36.6 | 51.6 | 23.1 |
| 49.2 to 51.8 | 1.1 | 7.4 | 18.9 | 32.4 | 49.5 | 21.6 |
| 51.8 to 54.4 | 0.9 | 5.5 | 14.7 | 24.4 | 37.4 | 16.2 |
| 54.4 to 57.0 | 1.1 | 7.5 | 18.2 | 34.8 | 48.7 | 21.6 |
| 57.0 to 59.6 | 0.7 | 4.3 | 11.0 | 21.0 | 28.1 | 12.6 |
| 59.6 to 62.2 | 0.8 | 4.4 | 11.8 | 20.7 | 30.6 | 13.2 |
| 62.2 to 64.8 | 0.8 | 4.3 | 11.3 | 20.5 | 28.4 | 12.6 |
| 64.8 to 67.4 | 0.6 | 2.9 | 7.6 | 12.4 | 20.4 | 8.5 |
| 67.4 to 70.0 | 0.6 | 2.8 | 7.7 | 13.3 | 20.1 | 8.4 |
| 70.0 to 72.5 | 1.1 | 4.5 | 12.7 | 22.1 | 33.5 | 13.8 |
| 72.5 to 75.1 | 0.2 | 1.0 | 2.7 | 5.1 | 6.8 | 3.0 |
| 75.1 to 77.7 | 0.7 | 2.9 | 7.8 | 13.7 | 21.1 | 8.2 |
| 77.7 to 80.3 | 0.6 | 2.3 | 5.9 | 10.2 | 15.5 | 6.4 |
| 80.3 to 82.9 | 0.4 | 1.7 | 4.7 | 7.8 | 12.3 | 4.9 |
| 196.9 to 199.5 | 0.2 | 2.3 | 2.9 | 4.4 | 8.0 | 1.1 |

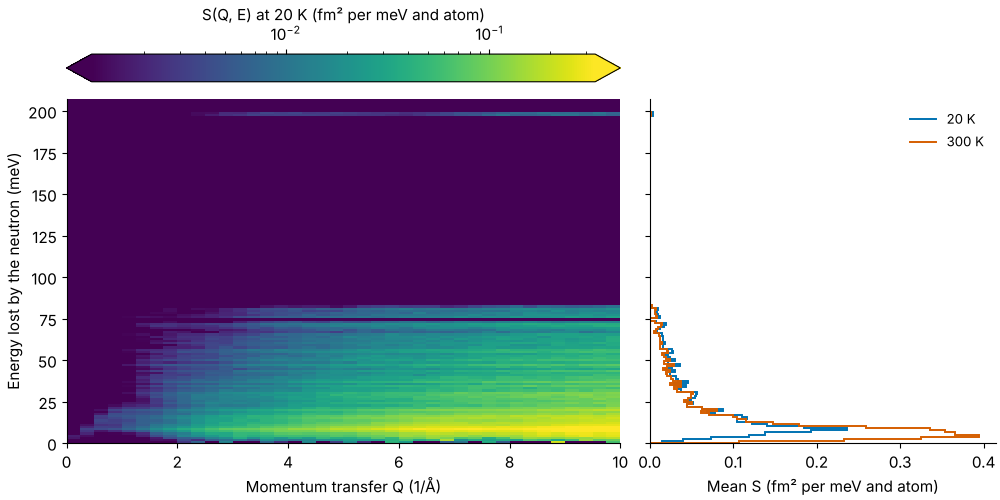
The coherent one-phonon scattering by a powder of ordering F2-1 at 20 K (left, on a logarithmic scale), and its mean over Q from 2 to 10 1/Å at two temperatures (right). The speckle comes from sampling 100 vectors in each shell of Q.

These are the peaks of the mean spectrum at 20 K. A peak is a bin, 1.30 meV wide, that stands over three combined standard errors above the dip between it and any higher one. The search starts after the first bin that lies wholly above 0.1 THz, and at most the ten highest are listed.

| Energy (meV) | THz | S (fm² per meV and atom) | Standard error of S over ten batches of directions |
| --- | --- | --- | --- |
| 8.4 | 2.04 | 0.2361 | ±0.0021 |
| 14.9 | 3.60 | 0.1163 | ±0.0014 |
| 20.1 | 4.86 | 0.0875 | ±0.0007 |
| 24.0 | 5.80 | 0.0521 | ±0.0007 |
| 30.4 | 7.36 | 0.0572 | ±0.0009 |
| 34.3 | 8.30 | 0.0438 | ±0.0009 |
| 36.9 | 8.93 | 0.0464 | ±0.0006 |
| 43.4 | 10.49 | 0.0306 | ±0.0007 |
| 47.3 | 11.43 | 0.0361 | ±0.0006 |
| 49.9 | 12.06 | 0.0300 | ±0.0004 |

### Ordering F2-6

The phonons are the learned potential's, from a supercell of 3024 atoms. In each of 40 shells of Q, 0.25 1/Å thick, 100 vectors were drawn at random. The table gives S(Q, E) in thousandths of fm² per meV and atom, averaged over ranges of Q in 1/Å. Empty rows are skipped. Below the optical modes the scattering comes from few of the vectors, and is the least sure. Warming fills the low modes, but its thermal factor also weakens every one-phonon line, so the warm spectrum can lie under the cold one at high energies.

| Energy (meV) | 20 K, Q 0 to 2 | 20 K, Q 2 to 4 | 20 K, Q 4 to 6 | 20 K, Q 6 to 8 | 20 K, Q 8 to 10 | 300 K, Q 2 to 10 |
| --- | --- | --- | --- | --- | --- | --- |
| 0.0 to 2.6 | 0.3 | 8.0 | 17.4 | 48.5 | 47.7 | 192.5 |
| 2.6 to 5.2 | 3.0 | 37.4 | 91.6 | 134.2 | 187.5 | 291.0 |
| 5.2 to 7.8 | 2.9 | 39.6 | 89.2 | 168.8 | 239.4 | 329.6 |
| 7.8 to 10.4 | 5.9 | 52.8 | 135.3 | 239.9 | 315.2 | 292.1 |
| 10.4 to 13.0 | 4.9 | 38.8 | 96.1 | 165.8 | 222.5 | 163.0 |
| 13.0 to 15.6 | 4.4 | 30.8 | 76.6 | 135.0 | 178.3 | 114.0 |
| 15.6 to 18.2 | 3.6 | 26.3 | 69.2 | 117.3 | 159.9 | 90.7 |
| 18.2 to 20.8 | 3.5 | 26.9 | 69.3 | 117.6 | 163.6 | 83.5 |
| 20.8 to 23.4 | 2.5 | 18.8 | 46.2 | 85.6 | 119.1 | 65.1 |
| 23.4 to 26.0 | 1.6 | 13.7 | 33.8 | 58.5 | 86.3 | 45.3 |
| 26.0 to 28.6 | 1.2 | 11.8 | 29.0 | 51.8 | 72.5 | 39.1 |
| 28.6 to 31.3 | 1.0 | 10.6 | 27.8 | 46.9 | 71.0 | 35.5 |
| 31.3 to 33.9 | 1.2 | 9.9 | 26.8 | 46.8 | 63.3 | 32.5 |
| 33.9 to 36.5 | 1.1 | 9.7 | 25.5 | 45.5 | 65.0 | 32.0 |
| 36.5 to 39.1 | 1.4 | 10.3 | 26.9 | 48.1 | 68.2 | 32.3 |
| 39.1 to 41.7 | 1.7 | 10.1 | 25.8 | 44.5 | 65.2 | 29.7 |
| 41.7 to 44.3 | 1.5 | 7.9 | 21.8 | 38.5 | 53.5 | 24.5 |
| 44.3 to 46.9 | 1.3 | 7.0 | 18.9 | 30.8 | 50.1 | 21.4 |
| 46.9 to 49.5 | 1.7 | 9.3 | 23.5 | 41.7 | 58.9 | 26.0 |
| 49.5 to 52.1 | 1.2 | 6.9 | 16.9 | 31.8 | 44.3 | 19.5 |
| 52.1 to 54.7 | 0.9 | 6.8 | 18.1 | 30.7 | 47.9 | 20.2 |
| 54.7 to 57.3 | 0.6 | 3.8 | 9.6 | 17.7 | 25.4 | 11.0 |
| 57.3 to 59.9 | 0.7 | 4.4 | 11.4 | 19.9 | 29.6 | 12.6 |
| 59.9 to 62.5 | 0.7 | 4.2 | 11.4 | 19.3 | 29.8 | 12.6 |
| 62.5 to 65.1 | 0.6 | 3.1 | 8.1 | 15.4 | 20.9 | 9.2 |
| 65.1 to 67.7 | 0.6 | 3.3 | 8.4 | 14.7 | 21.9 | 9.3 |
| 67.7 to 70.3 | 0.8 | 3.7 | 9.6 | 15.8 | 23.4 | 10.0 |
| 70.3 to 72.9 | 0.9 | 4.0 | 10.6 | 18.6 | 28.2 | 11.6 |
| 72.9 to 75.5 | 0.8 | 3.0 | 8.8 | 15.9 | 24.2 | 9.6 |
| 75.5 to 78.1 | 0.5 | 2.2 | 5.8 | 11.1 | 15.5 | 6.5 |
| 78.1 to 80.7 | 0.8 | 3.3 | 8.9 | 15.1 | 23.8 | 9.4 |
| 195.3 to 197.9 | 0.2 | 2.3 | 2.9 | 4.5 | 7.4 | 1.0 |

These are the peaks of the mean spectrum at 20 K. A peak is a bin, 1.30 meV wide, that stands over three combined standard errors above the dip between it and any higher one. The search starts after the first bin that lies wholly above 0.1 THz, and at most the ten highest are listed.

| Energy (meV) | THz | S (fm² per meV and atom) | Standard error of S over ten batches of directions |
| --- | --- | --- | --- |
| 4.6 | 1.10 | 0.1610 | ±0.0016 |
| 8.5 | 2.05 | 0.1942 | ±0.0023 |
| 15.0 | 3.62 | 0.1141 | ±0.0015 |
| 20.2 | 4.88 | 0.0984 | ±0.0012 |
| 25.4 | 6.14 | 0.0498 | ±0.0006 |
| 34.5 | 8.34 | 0.0476 | ±0.0007 |
| 38.4 | 9.29 | 0.0429 | ±0.0007 |
| 47.5 | 11.49 | 0.0341 | ±0.0004 |
| 51.4 | 12.44 | 0.0263 | ±0.0004 |
| 54.0 | 13.07 | 0.0283 | ±0.0007 |

### Limits

As a test, six supercells were drawn from the harmonic phonons' own distribution of displacements, with zero-point motion. This is the rms force that the harmonic constants miss in them, as a share of the whole, at the first of 100, 300 and 600 K where it passes 40%. The test's supercell is smaller than the phonons', and has harmonic constants of its own. A large share need not shift an element's mean frequency much.

| T (K) | All atoms of ordering F2-1 | O | F | Cd | Pb | Bi |
| --- | --- | --- | --- | --- | --- | --- |
| 100 | 68% | 75% | 27% | 27% | 21% | 23% |

| T (K) | All atoms of ordering F2-6 | O | F | Cd | Pb | Bi |
| --- | --- | --- | --- | --- | --- | --- |
| 100 | 64% | 69% | 22% | 26% | 23% | 21% |

The bars cover the sampling alone. Incoherent scattering, absorption, scattering by several phonons and the modes' widths are left out, as is which Q and E an instrument can reach. In ordering F2-1 68% of the rms force at 100 K isn't harmonic, so its values at that temperature and above are rough. In ordering F2-6 64% of the rms force at 100 K isn't harmonic, so its values at that temperature and above are rough. No separate long-range electric term is added to the phonons, so the splitting of longitudinal from transverse optical modes is missing at Γ and rough near it. Neutrons are strongly absorbed by natural Cd, and that absorption is left out. The potential has no spins, and magnetic scattering is left out. The scattering length of Cd is complex and depends on energy, and one real number is used for it.

## Powder patterns and thermal motion of polymorph F2

DFT here is VASP in r²SCAN+rVV10.

The phonons here are calculated in the learned interatomic potential that was used for the structure search.

A powder pattern is how a laboratory would recognise the phase. The lines' places follow from the cell by Bragg's law, λ = 2d sin θ, and their strengths from the structure factor F = Σ f·exp(−2π² g·U·g)·exp(2πi g·r), summed over the atoms. Here g is the reciprocal vector of length 1/d, r an atom's place, U its tensor of mean square displacements, and f its scattering strength. For X-rays f starts at the atomic number and falls with sin θ/λ, and for neutrons it's a fixed length, which doesn't grow with the atomic number. Both come from standard tables for neutral, natural atoms. The wavelength is set to λ = 1.5406 Å (copper Kα₁) throughout.

Polymorph F2 is an ensemble of orderings. Patterns were simulated for ordering F2-1 (P1, 36 atoms) and ordering F2-6 (P1, 36 atoms), which stand for 93% and 7% of its weight at 300 K, each for itself and for any uncalculated orderings that are assigned to it. The drawn pattern is their sum with those weights. Each is a periodic ordering, so disorder within a crystal isn't included.

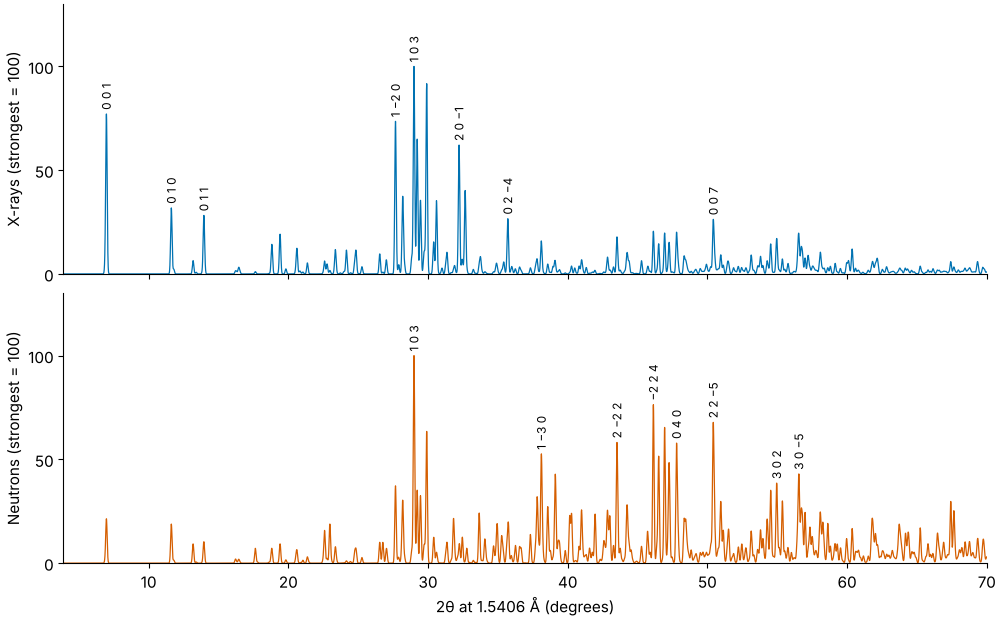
The calculated powder pattern of ordering F2-1 and ordering F2-6, added by their weights as separate crystallites, for X-rays (top) and neutrons (bottom). Lines are given a full width of 0.12°, and some strong peaks are labelled, in the conventional cell of ordering F2-1, by the reflection that adds the most at their top. Every ordering is drawn in its static cell, since not all have an expansion.

### Ordering F2-1

DFT's static cell, in P1, has a = 5.563, b = 7.634 and c = 12.893 Å, with α = 93.0°, β = 100.4° and γ = 93.1°. The thermal strain comes from the learned potential's phonons in twelve strained cells. To first order it is the elastic compliance times Σ E·γ/V, where E is a mode's energy with its zero-point part, γ its Grüneisen tensor and V the volume. At 300 K that gives 0.28%, 0.76% and 0.77% along a, b and c. The cell then has a = 5.579, b = 7.692 and c = 12.992 Å, with α = 93.1°, β = 100.5° and γ = 93.0°, which is 1.8% larger in volume. The fractional coordinates are left as DFT's.

#### Thermal motion

An atom of mass m has U = Σ E·e·e*/(m·ω²), averaged over the mesh's wave vectors and summed over the branches, where E is a mode's energy with its zero-point part and e the atom's part of its eigenvector. These come from the learned potential's harmonic phonons, on a mesh of 12×8×4. A finite mesh misses a little of the longest waves' motion. At 300 K the distinct sites have the following, in Å², with B = 8π²U for the mean.

| Element and Wyckoff letter | x | y | z | Least U | Middle | Greatest | Mean U | B |
| --- | --- | --- | --- | --- | --- | --- | --- | --- |
| O a | 0.3600 | 0.9408 | 0.5382 | 0.0067 | 0.0110 | 0.0189 | 0.0122 | 0.96 |
| O a | 0.9320 | 0.4900 | 0.7772 | 0.0061 | 0.0096 | 0.0154 | 0.0104 | 0.82 |
| O a | 0.0324 | 0.7908 | 0.9461 | 0.0081 | 0.0089 | 0.0108 | 0.0093 | 0.73 |
| O a | 0.9031 | 0.8116 | 0.6327 | 0.0079 | 0.0088 | 0.0148 | 0.0105 | 0.83 |
| O a | 0.5502 | 0.2875 | 0.9330 | 0.0065 | 0.0086 | 0.0116 | 0.0089 | 0.70 |
| O a | 0.7471 | 0.2427 | 0.5848 | 0.0070 | 0.0097 | 0.0213 | 0.0127 | 1.00 |
| O a | 0.5509 | 0.9236 | 0.7978 | 0.0067 | 0.0085 | 0.0171 | 0.0108 | 0.85 |
| O a | 0.4363 | 0.5649 | 0.8006 | 0.0066 | 0.0080 | 0.0113 | 0.0086 | 0.68 |
| O a | 0.9555 | 0.4554 | 0.1791 | 0.0276 | 0.0435 | 0.0606 | 0.0439 | 3.46 |
| O a | 0.8838 | 0.0051 | 0.4359 | 0.0066 | 0.0102 | 0.0115 | 0.0094 | 0.74 |
| O a | 0.4314 | 0.5430 | 0.3142 | 0.0237 | 0.0375 | 0.0485 | 0.0366 | 2.89 |
| O a | 0.1171 | 0.0759 | 0.1308 | 0.0069 | 0.0115 | 0.0152 | 0.0112 | 0.88 |
| O a | 0.8956 | 0.5437 | 0.2497 | 0.0277 | 0.0370 | 0.1126 | 0.0591 | 4.67 |
| O a | 0.0096 | 0.0944 | 0.7952 | 0.0064 | 0.0092 | 0.0145 | 0.0100 | 0.79 |
| O a | 0.5002 | 0.0087 | 0.0452 | 0.0061 | 0.0109 | 0.0329 | 0.0166 | 1.31 |
| O a | 0.0923 | 0.3407 | 0.9692 | 0.0069 | 0.0076 | 0.0162 | 0.0103 | 0.81 |
| O a | 0.3930 | 0.2501 | 0.6921 | 0.0065 | 0.0075 | 0.0106 | 0.0082 | 0.65 |
| O a | 0.5323 | 0.5788 | 0.4043 | 0.0326 | 0.0449 | 0.1014 | 0.0596 | 4.71 |
| F a | 0.6295 | 0.2280 | 0.2757 | 0.0094 | 0.0123 | 0.0311 | 0.0176 | 1.39 |
| F a | 0.2299 | 0.2488 | 0.3835 | 0.0101 | 0.0149 | 0.0187 | 0.0146 | 1.15 |
| F a | 0.5597 | 0.6355 | 0.0475 | 0.0085 | 0.0337 | 0.0380 | 0.0267 | 2.11 |
| F a | 0.1730 | 0.5058 | 0.5730 | 0.0102 | 0.0164 | 0.0436 | 0.0234 | 1.85 |
| F a | 0.1950 | 0.8487 | 0.3167 | 0.0113 | 0.0159 | 0.0172 | 0.0148 | 1.17 |
| F a | 0.6217 | 0.8648 | 0.2444 | 0.0098 | 0.0190 | 0.0303 | 0.0197 | 1.55 |
| Cd a | 0.7875 | 0.5467 | 0.9313 | 0.0067 | 0.0072 | 0.0113 | 0.0084 | 0.66 |
| Cd a | 0.1104 | 0.2126 | 0.5392 | 0.0071 | 0.0087 | 0.0123 | 0.0094 | 0.74 |
| Cd a | 0.1737 | 0.7900 | 0.7909 | 0.0071 | 0.0090 | 0.0129 | 0.0097 | 0.76 |
| Cd a | 0.5037 | 0.0448 | 0.3928 | 0.0061 | 0.0108 | 0.0225 | 0.0131 | 1.04 |
| Cd a | 0.9413 | 0.0669 | 0.2666 | 0.0061 | 0.0087 | 0.0171 | 0.0106 | 0.84 |
| Pb a | 0.6678 | 0.0202 | 0.6656 | 0.0060 | 0.0067 | 0.0089 | 0.0072 | 0.57 |
| Bi a | 0.8061 | 0.0424 | 0.9410 | 0.0073 | 0.0079 | 0.0091 | 0.0081 | 0.64 |
| Bi a | 0.2305 | 0.3325 | 0.8237 | 0.0042 | 0.0056 | 0.0064 | 0.0054 | 0.43 |
| Bi a | 0.6140 | 0.4867 | 0.6549 | 0.0057 | 0.0068 | 0.0099 | 0.0075 | 0.59 |
| Bi a | 0.0399 | 0.7721 | 0.4832 | 0.0067 | 0.0077 | 0.0083 | 0.0076 | 0.60 |
| Bi a | 0.3942 | 0.2673 | 0.0927 | 0.0065 | 0.0083 | 0.0098 | 0.0082 | 0.65 |
| Bi a | 0.2904 | 0.8144 | 0.1063 | 0.0058 | 0.0078 | 0.0099 | 0.0078 | 0.62 |

| T (K) | Mean U of O | Mean U of F | Mean U of Cd | Mean U of Pb | Mean U of Bi |
| --- | --- | --- | --- | --- | --- |
| 0 | 0.0049 | 0.0050 | 0.0016 | 0.0010 | 0.0010 |
| 100 | 0.0080 | 0.0080 | 0.0037 | 0.0026 | 0.0026 |
| 200 | 0.0135 | 0.0135 | 0.0069 | 0.0048 | 0.0050 |
| 300 | 0.0193 | 0.0195 | 0.0102 | 0.0072 | 0.0074 |
| 400 | 0.0253 | 0.0256 | 0.0136 | 0.0096 | 0.0099 |
| 600 | 0.0375 | 0.0379 | 0.0203 | 0.0143 | 0.0148 |
| 900 | 0.0559 | 0.0566 | 0.0304 | 0.0214 | 0.0221 |

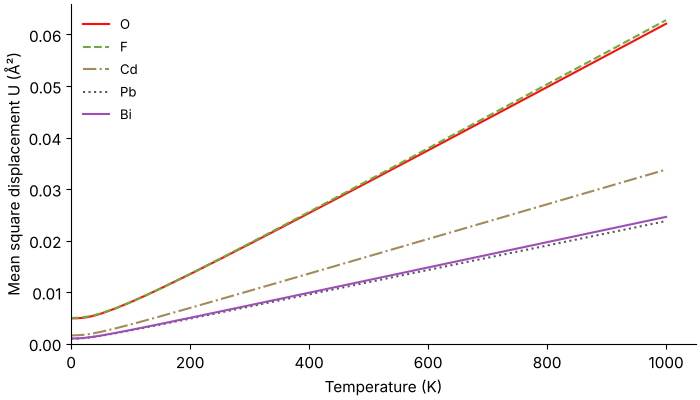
The harmonic mean square displacement along one direction in ordering F2-1, averaged over directions and over each element's atoms. What remains at 0 K is zero-point motion.

#### The strongest X-ray line, worked through

For 1 0 3, d = 3.0895 Å, so 2θ = 28.88° and sin θ/λ = 0.1618 per Å. Each element's sum is over its atoms in the calculated cell of 36, and holds their phases and thermal factors.

| Element | f (electrons) | Sum, real part | Imaginary part |
| --- | --- | --- | --- |
| O | 6.27 | −2.310 | −1.147 |
| F | 7.36 | −1.149 | 0.952 |
| Cd | 41.22 | −2.385 | −3.600 |
| Pb | 72.65 | −0.504 | −0.849 |
| Bi | 73.35 | −4.045 | −3.552 |

Adding f times each sum gives |F| = 654.4 electrons. The line's strength is |F|² times the number of equivalent reflections, 2, times the Lorentz and polarisation factor (1 + cos²2θ)/(sin²θ·cos θ) = 29.3. Neutrons have the same form without the factor 1 + cos²2θ.

#### Lines

From 2θ = 3.1° to 70°, 378 distinct reflections reach 1% of the strongest for X-rays or for neutrons. These are the 150 strongest. Reflections that overlap are listed apart.

| h k l | d (Å) | 2θ (°) | Equivalents | X-ray F (electrons) | X-ray strength (strongest = 100) | Neutron F (fm) | Neutron strength (strongest = 100) |
| --- | --- | --- | --- | --- | --- | --- | --- |
| 0 0 1 | 12.7469 | 6.93 | 2 | 132.4 | 75.9 | 10.3 | 21.1 |
| 0 1 0 | 7.6655 | 11.53 | 2 | 143.8 | 32.1 | 16.2 | 19.0 |
| 0 1 −1 | 6.7661 | 13.07 | 2 | 73.5 | 6.5 | 12.9 | 9.4 |
| 0 1 1 | 6.3885 | 13.85 | 2 | 144.1 | 22.2 | 13.3 | 8.9 |
| 0 0 2 | 6.3734 | 13.88 | 2 | 77.0 | 6.3 | 5.0 | 1.3 |
| 0 1 −2 | 5.0652 | 17.49 | 2 | 41.3 | 1.1 | 15.0 | 7.2 |
| 1 0 1 | 4.7211 | 18.78 | 2 | 143.4 | 11.8 | 13.1 | 4.7 |
| 1 0 −2 | 4.5966 | 19.29 | 2 | 177.9 | 17.2 | 17.8 | 8.3 |
| 1 1 0 | 4.3263 | 20.51 | 2 | 157.2 | 11.8 | 15.6 | 5.7 |
| −1 1 2 | 3.9537 | 22.47 | 2 | 125.2 | 6.2 | 28.3 | 15.7 |
| 1 1 1 | 3.8853 | 22.87 | 2 | 66.0 | 1.7 | 31.5 | 18.8 |
| 1 0 2 | 3.8163 | 23.29 | 2 | 167.2 | 10.3 | 10.4 | 2.0 |
| 1 0 −3 | 3.7070 | 23.99 | 2 | 182.8 | 11.5 | 8.0 | 1.1 |
| 0 1 3 | 3.6179 | 24.59 | 2 | 131.3 | 5.7 | 17.5 | 5.0 |
| 0 2 1 | 3.6064 | 24.67 | 2 | 178.9 | 10.4 | 19.4 | 6.2 |
| 0 2 −2 | 3.3831 | 26.32 | 2 | 185.8 | 9.8 | 26.5 | 10.2 |
| 1 1 −3 | 3.3552 | 26.55 | 2 | 47.6 | 0.6 | 26.7 | 10.1 |
| 1 −2 0 | 3.2379 | 27.53 | 2 | 534.7 | 73.9 | 53.1 | 37.3 |
| −1 2 1 | 3.1804 | 28.03 | 2 | 372.7 | 34.6 | 45.4 | 26.4 |
| 1 0 3 | 3.0895 | 28.88 | 2 | 654.4 | 100.0 | 90.9 | 100.0 |
| 1 2 −1 | 3.0761 | 29.00 | 2 | 532.4 | 65.6 | 54.3 | 35.4 |
| 1 2 0 | 3.0497 | 29.26 | 2 | 397.4 | 35.9 | 52.7 | 32.7 |
| 1 0 −4 | 3.0081 | 29.68 | 2 | 629.9 | 87.4 | 72.5 | 60.4 |
| −1 2 2 | 2.9533 | 30.24 | 2 | 150.2 | 4.8 | 24.9 | 6.9 |
| 1 −1 3 | 2.9519 | 30.25 | 2 | 218.2 | 10.1 | 22.3 | 5.5 |
| 0 2 −3 | 2.9426 | 30.35 | 2 | 412.0 | 35.6 | 21.6 | 5.1 |
| 1 2 1 | 2.8670 | 31.17 | 2 | 219.5 | 9.5 | 29.7 | 9.3 |
| 1 −2 2 | 2.8245 | 31.65 | 2 | 95.8 | 1.8 | 45.1 | 20.7 |
| 1 1 3 | 2.7863 | 32.10 | 2 | 114.3 | 2.4 | 26.2 | 6.8 |
| 2 0 −1 | 2.7842 | 32.12 | 2 | 568.5 | 60.0 | 16.8 | 2.8 |
| −1 1 4 | 2.7754 | 32.23 | 2 | 90.5 | 1.5 | 35.0 | 12.1 |
| 0 2 3 | 2.7583 | 32.43 | 2 | 471.8 | 40.5 | 7.6 | 0.6 |
| 2 0 0 | 2.7368 | 32.69 | 2 | 103.8 | 1.9 | 27.3 | 7.1 |
| 1 2 −3 | 2.6829 | 33.37 | 2 | 156.3 | 4.2 | 51.3 | 24.3 |
| −2 1 1 | 2.6605 | 33.66 | 2 | 211.1 | 7.5 | 9.5 | 0.8 |
| −1 2 3 | 2.6467 | 33.84 | 2 | 73.5 | 0.9 | 34.4 | 10.6 |
| 1 2 2 | 2.5983 | 34.49 | 2 | 81.5 | 1.1 | 30.9 | 8.3 |
| 2 1 −1 | 2.5755 | 34.81 | 2 | 97.0 | 1.5 | 42.3 | 15.3 |
| 1 0 4 | 2.5550 | 35.09 | 2 | 105.9 | 1.7 | 38.1 | 12.2 |
| 0 3 −1 | 2.5373 | 35.35 | 2 | 48.7 | 0.4 | 26.8 | 6.0 |
| 0 2 −4 | 2.5326 | 35.41 | 2 | 411.2 | 25.4 | 13.8 | 1.6 |
| 2 1 −2 | 2.5220 | 35.57 | 2 | 103.4 | 1.6 | 43.2 | 15.3 |
| 1 0 −5 | 2.4955 | 35.96 | 2 | 121.2 | 2.1 | 27.1 | 5.9 |
| 0 3 1 | 2.4746 | 36.27 | 2 | 151.0 | 3.3 | 29.4 | 6.8 |
| 0 1 −5 | 2.4676 | 36.38 | 2 | 105.5 | 1.6 | 29.5 | 6.8 |
| 0 3 −2 | 2.4267 | 37.01 | 2 | 143.8 | 2.8 | 42.7 | 13.9 |
| 1 1 −5 | 2.3975 | 37.48 | 2 | 208.7 | 5.8 | 49.6 | 18.3 |
| 1 2 −4 | 2.3972 | 37.49 | 2 | 27.1 | 0.1 | 40.9 | 12.5 |
| 2 1 1 | 2.3922 | 37.57 | 2 | 155.2 | 3.2 | 30.5 | 6.9 |
| 2 1 −3 | 2.3837 | 37.71 | 2 | 71.3 | 0.7 | 31.2 | 7.2 |
| 0 2 4 | 2.3757 | 37.84 | 2 | 250.3 | 8.1 | 15.0 | 1.6 |
| 1 −3 0 | 2.3739 | 37.87 | 2 | 229.0 | 6.8 | 78.7 | 45.3 |
| 1 1 4 | 2.3666 | 37.99 | 2 | 71.9 | 0.7 | 34.3 | 8.5 |
| −1 1 5 | 2.3492 | 38.28 | 2 | 188.7 | 4.5 | 59.2 | 25.1 |
| −1 2 4 | 2.3366 | 38.50 | 2 | 78.4 | 0.8 | 28.5 | 5.8 |
| 0 3 2 | 2.3202 | 38.78 | 2 | 163.9 | 3.3 | 28.5 | 5.7 |
| 1 2 3 | 2.3132 | 38.90 | 2 | 42.3 | 0.2 | 41.1 | 11.8 |
| −2 2 1 | 2.3088 | 38.98 | 2 | 116.9 | 1.7 | 45.8 | 14.5 |
| 2 −1 2 | 2.3078 | 39.00 | 2 | 129.7 | 2.0 | 45.0 | 14.0 |
| 2 0 −4 | 2.2983 | 39.16 | 2 | 100.2 | 1.2 | 31.7 | 6.9 |
| 2 −2 0 | 2.2975 | 39.18 | 2 | 79.2 | 0.8 | 35.5 | 8.6 |
| 1 3 −1 | 2.2794 | 39.50 | 2 | 65.6 | 0.5 | 30.0 | 6.1 |
| 1 3 0 | 2.2608 | 39.84 | 2 | 71.6 | 0.6 | 57.8 | 22.3 |
| 0 3 −3 | 2.2554 | 39.94 | 2 | 40.7 | 0.2 | 33.7 | 7.5 |
| −2 2 2 | 2.2470 | 40.10 | 2 | 176.4 | 3.6 | 48.3 | 15.4 |
| 2 1 2 | 2.2075 | 40.85 | 2 | 217.9 | 5.2 | 58.5 | 21.9 |
| 1 0 5 | 2.1622 | 41.74 | 2 | 74.1 | 0.6 | 56.5 | 19.6 |
| 2 0 3 | 2.1277 | 42.45 | 2 | 84.6 | 0.7 | 33.5 | 6.7 |
| 1 2 −5 | 2.1252 | 42.50 | 2 | 175.8 | 3.1 | 37.4 | 8.3 |
| 0 0 6 | 2.1245 | 42.52 | 2 | 250.8 | 6.3 | 58.5 | 20.3 |
| 1 0 −6 | 2.1179 | 42.66 | 2 | 74.4 | 0.6 | 56.1 | 18.6 |
| 2 −1 3 | 2.0949 | 43.15 | 2 | 184.5 | 3.3 | 37.5 | 8.1 |
| −1 3 3 | 2.0906 | 43.24 | 2 | 104.2 | 1.0 | 35.0 | 7.1 |
| 2 2 −3 | 2.0891 | 43.27 | 2 | 196.8 | 3.7 | 45.4 | 11.9 |
| 2 −2 2 | 2.0848 | 43.37 | 2 | 394.6 | 14.9 | 88.4 | 44.8 |
| 1 1 −6 | 2.0628 | 43.85 | 2 | 147.4 | 2.0 | 52.6 | 15.6 |
| 0 3 −4 | 2.0599 | 43.92 | 2 | 163.7 | 2.5 | 37.5 | 7.9 |
| 1 2 4 | 2.0500 | 44.14 | 2 | 248.8 | 5.7 | 38.3 | 8.2 |
| 2 1 −5 | 1.9981 | 45.35 | 2 | 143.2 | 1.8 | 47.2 | 11.8 |
| −2 1 5 | 1.9935 | 45.46 | 2 | 175.3 | 2.6 | 33.6 | 6.0 |
| −2 2 4 | 1.9768 | 45.87 | 2 | 496.0 | 20.8 | 121.3 | 76.6 |
| 1 3 −4 | 1.9732 | 45.96 | 2 | 133.0 | 1.5 | 38.5 | 7.7 |
| 2 2 −4 | 1.9654 | 46.15 | 2 | 420.3 | 14.7 | 100.1 | 51.7 |
| 2 2 2 | 1.9426 | 46.72 | 2 | 494.4 | 19.8 | 113.8 | 65.3 |
| 0 3 4 | 1.9332 | 46.96 | 2 | 110.8 | 1.0 | 35.7 | 6.4 |
| 2 −2 3 | 1.9286 | 47.08 | 2 | 400.3 | 12.8 | 83.9 | 35.0 |
| 0 4 0 | 1.9164 | 47.40 | 2 | 471.1 | 17.4 | 101.0 | 50.2 |
| 0 4 −1 | 1.9134 | 47.48 | 2 | 243.1 | 4.6 | 52.8 | 13.7 |
| −2 3 2 | 1.8907 | 48.09 | 2 | 209.7 | 3.3 | 50.9 | 12.4 |
| 2 −3 1 | 1.8854 | 48.23 | 2 | 270.7 | 5.5 | 60.9 | 17.7 |
| 2 2 −5 | 1.8229 | 50.00 | 2 | 404.3 | 11.4 | 87.8 | 34.7 |
| 0 0 7 | 1.8210 | 50.05 | 2 | 444.1 | 13.7 | 78.9 | 27.9 |
| −2 2 5 | 1.8159 | 50.20 | 2 | 244.5 | 4.1 | 46.4 | 9.6 |
| 0 4 2 | 1.8032 | 50.58 | 2 | 214.9 | 3.1 | 44.6 | 8.8 |
| 2 2 3 | 1.7987 | 50.71 | 2 | 257.4 | 4.5 | 58.4 | 15.0 |
| 0 1 −7 | 1.7981 | 50.73 | 2 | 217.8 | 3.2 | 52.9 | 12.3 |
| 1 1 6 | 1.7818 | 51.23 | 2 | 237.6 | 3.7 | 50.7 | 11.1 |
| 1 4 −2 | 1.7647 | 51.76 | 2 | 213.1 | 2.9 | 41.5 | 7.3 |
| 2 3 1 | 1.7523 | 52.16 | 2 | 113.6 | 0.8 | 39.1 | 6.4 |
| 1 −2 6 | 1.7329 | 52.78 | 2 | 366.2 | 8.2 | 57.1 | 13.4 |
| −3 2 1 | 1.7073 | 53.64 | 2 | 370.3 | 8.1 | 61.9 | 15.3 |
| 2 −3 3 | 1.7052 | 53.71 | 2 | 216.8 | 2.8 | 42.9 | 7.4 |
| −3 1 4 | 1.6949 | 54.06 | 2 | 178.4 | 1.9 | 41.8 | 6.9 |
| −3 2 2 | 1.6946 | 54.07 | 2 | 294.4 | 5.0 | 62.6 | 15.5 |
| −1 4 3 | 1.6930 | 54.13 | 2 | 261.7 | 4.0 | 43.4 | 7.4 |
| 1 −4 3 | 1.6928 | 54.14 | 2 | 431.3 | 10.8 | 84.1 | 27.9 |
| 1 2 −7 | 1.6828 | 54.48 | 2 | 373.7 | 8.0 | 61.3 | 14.7 |
| 3 0 2 | 1.6736 | 54.81 | 2 | 446.1 | 11.2 | 83.1 | 26.7 |
| 3 −1 2 | 1.6614 | 55.24 | 2 | 336.2 | 6.3 | 85.0 | 27.6 |
| 1 0 7 | 1.6390 | 56.07 | 2 | 208.1 | 2.3 | 44.3 | 7.3 |
| 1 4 −4 | 1.6359 | 56.18 | 2 | 443.8 | 10.5 | 72.8 | 19.7 |
| 3 2 −2 | 1.6352 | 56.21 | 2 | 383.7 | 7.8 | 55.1 | 11.3 |
| 3 2 −1 | 1.6348 | 56.22 | 2 | 273.1 | 4.0 | 39.5 | 5.8 |
| 3 0 −5 | 1.6346 | 56.23 | 2 | 462.2 | 11.4 | 92.9 | 32.1 |
| 1 −1 7 | 1.6287 | 56.45 | 2 | 174.0 | 1.6 | 41.7 | 6.4 |
| 1 2 6 | 1.6286 | 56.46 | 2 | 373.6 | 7.4 | 58.6 | 12.7 |
| −1 2 7 | 1.6260 | 56.55 | 2 | 385.3 | 7.8 | 81.6 | 24.5 |
| 3 1 2 | 1.6100 | 57.17 | 2 | 227.3 | 2.6 | 67.1 | 16.3 |
| 3 2 0 | 1.6082 | 57.24 | 2 | 191.3 | 1.9 | 51.7 | 9.6 |
| −1 3 6 | 1.5994 | 57.58 | 2 | 233.9 | 2.8 | 49.6 | 8.8 |
| −1 4 4 | 1.5973 | 57.67 | 2 | 296.4 | 4.4 | 48.3 | 8.4 |
| 0 0 8 | 1.5934 | 57.82 | 2 | 110.2 | 0.6 | 56.3 | 11.3 |
| −3 2 4 | 1.5903 | 57.94 | 2 | 192.0 | 1.8 | 44.0 | 6.9 |
| 0 3 6 | 1.5838 | 58.20 | 2 | 192.5 | 1.8 | 59.3 | 12.4 |
| 3 −2 2 | 1.5780 | 58.44 | 2 | 158.1 | 1.2 | 45.3 | 7.2 |
| 1 4 3 | 1.5711 | 58.72 | 2 | 326.6 | 5.1 | 48.0 | 8.0 |
| 1 −3 6 | 1.5673 | 58.87 | 2 | 141.4 | 1.0 | 51.4 | 9.1 |
| 1 −2 7 | 1.5510 | 59.56 | 2 | 295.7 | 4.1 | 54.9 | 10.3 |
| 2 4 −1 | 1.5426 | 59.91 | 2 | 395.9 | 7.2 | 56.0 | 10.6 |
| 0 5 −2 | 1.5131 | 61.21 | 2 | 223.7 | 2.2 | 63.0 | 13.0 |
| 1 2 −8 | 1.5119 | 61.26 | 2 | 286.0 | 3.6 | 50.9 | 8.4 |
| 2 3 −6 | 1.5101 | 61.34 | 2 | 149.6 | 1.0 | 43.5 | 6.2 |
| 0 2 −8 | 1.5064 | 61.51 | 2 | 264.7 | 3.0 | 56.8 | 10.5 |
| 0 4 −6 | 1.4713 | 63.14 | 2 | 172.2 | 1.2 | 70.3 | 15.4 |
| 3 3 −2 | 1.4657 | 63.41 | 2 | 147.2 | 0.9 | 51.9 | 8.3 |
| 1 0 8 | 1.4588 | 63.75 | 2 | 172.3 | 1.2 | 46.6 | 6.7 |
| 1 3 6 | 1.4538 | 63.99 | 2 | 86.4 | 0.3 | 50.8 | 7.9 |
| 3 −3 2 | 1.4511 | 64.12 | 2 | 135.7 | 0.7 | 51.9 | 8.2 |
| 0 2 8 | 1.4385 | 64.75 | 2 | 294.1 | 3.4 | 72.7 | 15.9 |
| −3 2 6 | 1.4260 | 65.39 | 2 | 187.5 | 1.3 | 52.0 | 8.0 |
| 0 5 3 | 1.4131 | 66.06 | 2 | 213.1 | 1.7 | 45.9 | 6.2 |
| −1 4 6 | 1.3935 | 67.12 | 2 | 199.7 | 1.4 | 54.8 | 8.6 |
| 1 −4 6 | 1.3932 | 67.13 | 2 | 206.1 | 1.5 | 67.9 | 13.2 |
| 4 0 −2 | 1.3921 | 67.19 | 2 | 405.1 | 5.9 | 100.9 | 29.1 |
| 0 4 6 | 1.3791 | 67.91 | 2 | 245.7 | 2.1 | 46.5 | 6.1 |
| −4 1 3 | 1.3681 | 68.54 | 2 | 193.8 | 1.3 | 46.9 | 6.1 |
| 0 4 −7 | 1.3651 | 68.71 | 2 | 344.3 | 4.1 | 49.8 | 6.9 |
| −1 5 4 | 1.3516 | 69.49 | 2 | 66.6 | 0.1 | 53.4 | 7.8 |
| 0 5 4 | 1.3478 | 69.72 | 2 | 156.5 | 0.8 | 45.6 | 5.6 |
| 4 1 −3 | 1.3477 | 69.72 | 2 | 182.5 | 1.1 | 64.3 | 11.2 |

### Ordering F2-6

DFT's static cell, in P1, has a = 5.533, b = 7.520 and c = 13.023 Å, with α = 91.9°, β = 100.3° and γ = 93.7°. No thermal expansion could be calculated for it, so that cell is used, and a warm sample's lines would shift.

#### Thermal motion

An atom of mass m has U = Σ E·e·e*/(m·ω²), averaged over the mesh's wave vectors and summed over the branches, where E is a mode's energy with its zero-point part and e the atom's part of its eigenvector. These come from the learned potential's harmonic phonons, on a mesh of 12×8×4. A finite mesh misses a little of the longest waves' motion. At 300 K the distinct sites have the following, in Å², with B = 8π²U for the mean.

| Element and Wyckoff letter | x | y | z | Least U | Middle | Greatest | Mean U | B |
| --- | --- | --- | --- | --- | --- | --- | --- | --- |
| O a | 0.3036 | 0.9900 | 0.5350 | 0.0066 | 0.0092 | 0.0138 | 0.0098 | 0.78 |
| O a | 0.9574 | 0.5020 | 0.7819 | 0.0057 | 0.0087 | 0.0106 | 0.0084 | 0.66 |
| O a | 0.0905 | 0.7883 | 0.9446 | 0.0080 | 0.0125 | 0.0144 | 0.0116 | 0.92 |
| O a | 0.7973 | 0.7934 | 0.6153 | 0.0089 | 0.0098 | 0.0154 | 0.0114 | 0.90 |
| O a | 0.5439 | 0.2625 | 0.9331 | 0.0062 | 0.0093 | 0.0127 | 0.0094 | 0.75 |
| O a | 0.7677 | 0.2708 | 0.5942 | 0.0076 | 0.0098 | 0.0197 | 0.0124 | 0.98 |
| O a | 0.5551 | 0.9249 | 0.7987 | 0.0067 | 0.0110 | 0.0242 | 0.0140 | 1.10 |
| O a | 0.4468 | 0.5672 | 0.8214 | 0.0059 | 0.0067 | 0.0127 | 0.0084 | 0.67 |
| O a | 0.9732 | 0.4406 | 0.1803 | 0.0286 | 0.0325 | 0.0508 | 0.0373 | 2.94 |
| O a | 0.8464 | 0.0277 | 0.4536 | 0.0067 | 0.0087 | 0.0282 | 0.0145 | 1.15 |
| O a | 0.4290 | 0.5261 | 0.3226 | 0.0220 | 0.0367 | 0.0848 | 0.0478 | 3.78 |
| O a | 0.1297 | 0.0537 | 0.1082 | 0.0070 | 0.0098 | 0.0146 | 0.0105 | 0.83 |
| O a | 0.9084 | 0.5215 | 0.2512 | 0.0239 | 0.0403 | 0.0683 | 0.0442 | 3.49 |
| O a | 0.0007 | 0.0901 | 0.7905 | 0.0061 | 0.0110 | 0.0148 | 0.0106 | 0.84 |
| O a | 0.5853 | 0.0041 | 0.0742 | 0.0071 | 0.0094 | 0.0130 | 0.0098 | 0.78 |
| O a | 0.0918 | 0.3301 | 0.9688 | 0.0067 | 0.0078 | 0.0190 | 0.0112 | 0.88 |
| O a | 0.3568 | 0.2604 | 0.6829 | 0.0071 | 0.0110 | 0.0118 | 0.0100 | 0.79 |
| O a | 0.4965 | 0.5475 | 0.4159 | 0.0407 | 0.0532 | 0.2312 | 0.1084 | 8.56 |
| F a | 0.6306 | 0.2168 | 0.2736 | 0.0109 | 0.0116 | 0.0220 | 0.0148 | 1.17 |
| F a | 0.1729 | 0.2162 | 0.3428 | 0.0109 | 0.0141 | 0.0148 | 0.0133 | 1.05 |
| F a | 0.6247 | 0.6324 | 0.0584 | 0.0090 | 0.0236 | 0.0402 | 0.0242 | 1.91 |
| F a | 0.2589 | 0.6228 | 0.6047 | 0.0087 | 0.0215 | 0.0298 | 0.0200 | 1.58 |
| F a | 0.1490 | 0.8432 | 0.3146 | 0.0106 | 0.0128 | 0.0212 | 0.0149 | 1.17 |
| F a | 0.6202 | 0.8363 | 0.2714 | 0.0109 | 0.0130 | 0.0228 | 0.0156 | 1.23 |
| Cd a | 0.8298 | 0.0422 | 0.9450 | 0.0074 | 0.0089 | 0.0109 | 0.0091 | 0.71 |
| Cd a | 0.8040 | 0.5338 | 0.9325 | 0.0059 | 0.0089 | 0.0108 | 0.0086 | 0.68 |
| Cd a | 0.4698 | 0.0328 | 0.3794 | 0.0061 | 0.0095 | 0.0137 | 0.0098 | 0.77 |
| Cd a | 0.6246 | 0.5216 | 0.6670 | 0.0059 | 0.0093 | 0.0110 | 0.0087 | 0.69 |
| Cd a | 0.8957 | 0.0361 | 0.2268 | 0.0065 | 0.0094 | 0.0131 | 0.0097 | 0.76 |
| Pb a | 0.6446 | 0.0409 | 0.6666 | 0.0061 | 0.0065 | 0.0098 | 0.0075 | 0.59 |
| Bi a | 0.2303 | 0.3230 | 0.8239 | 0.0046 | 0.0055 | 0.0064 | 0.0055 | 0.43 |
| Bi a | 0.0924 | 0.2493 | 0.5231 | 0.0061 | 0.0081 | 0.0086 | 0.0076 | 0.60 |
| Bi a | 0.1824 | 0.7795 | 0.7868 | 0.0064 | 0.0068 | 0.0081 | 0.0071 | 0.56 |
| Bi a | 0.9979 | 0.7831 | 0.4840 | 0.0067 | 0.0078 | 0.0089 | 0.0078 | 0.62 |
| Bi a | 0.4081 | 0.2627 | 0.0865 | 0.0063 | 0.0074 | 0.0087 | 0.0074 | 0.59 |
| Bi a | 0.3203 | 0.8029 | 0.1008 | 0.0067 | 0.0077 | 0.0088 | 0.0077 | 0.61 |

| T (K) | Mean U of O | Mean U of F | Mean U of Cd | Mean U of Pb | Mean U of Bi |
| --- | --- | --- | --- | --- | --- |
| 0 | 0.0050 | 0.0047 | 0.0015 | 0.0010 | 0.0010 |
| 100 | 0.0088 | 0.0073 | 0.0034 | 0.0027 | 0.0026 |
| 200 | 0.0150 | 0.0120 | 0.0062 | 0.0050 | 0.0049 |
| 300 | 0.0216 | 0.0171 | 0.0092 | 0.0075 | 0.0072 |
| 400 | 0.0284 | 0.0225 | 0.0122 | 0.0100 | 0.0096 |
| 600 | 0.0421 | 0.0332 | 0.0182 | 0.0149 | 0.0143 |
| 900 | 0.0629 | 0.0496 | 0.0272 | 0.0223 | 0.0214 |

#### The strongest X-ray line, worked through

For 1 0 −4, d = 3.0052 Å, so 2θ = 29.70° and sin θ/λ = 0.1664 per Å. Each element's sum is over its atoms in the calculated cell of 36, and holds their phases and thermal factors.

| Element | f (electrons) | Sum, real part | Imaginary part |
| --- | --- | --- | --- |
| O | 6.20 | 1.713 | 3.080 |
| F | 7.29 | −1.088 | −2.147 |
| Cd | 40.94 | 4.668 | 0.119 |
| Pb | 72.27 | 0.972 | −0.135 |
| Bi | 72.96 | 5.514 | 0.080 |

Adding f times each sum gives |F| = 666.4 electrons. The line's strength is |F|² times the number of equivalent reflections, 2, times the Lorentz and polarisation factor (1 + cos²2θ)/(sin²θ·cos θ) = 27.6. Neutrons have the same form without the factor 1 + cos²2θ.

#### Lines

From 2θ = 3.1° to 70°, 371 distinct reflections reach 1% of the strongest for X-rays or for neutrons. These are the 150 strongest. Reflections that overlap are listed apart.

| h k l | d (Å) | 2θ (°) | Equivalents | X-ray F (electrons) | X-ray strength (strongest = 100) | Neutron F (fm) | Neutron strength (strongest = 100) |
| --- | --- | --- | --- | --- | --- | --- | --- |
| 0 0 1 | 12.8011 | 6.90 | 2 | 123.8 | 68.6 | 9.3 | 21.0 |
| 0 1 0 | 7.4960 | 11.80 | 2 | 141.0 | 30.2 | 16.3 | 22.3 |
| 0 1 −1 | 6.6027 | 13.40 | 2 | 95.4 | 10.7 | 11.4 | 8.5 |
| 0 1 1 | 6.3423 | 13.95 | 2 | 107.5 | 12.5 | 11.4 | 7.8 |
| 1 0 0 | 5.4305 | 16.31 | 2 | 117.1 | 10.8 | 11.5 | 5.8 |
| 1 0 −1 | 5.3601 | 16.53 | 2 | 136.1 | 14.2 | 12.5 | 6.7 |
| 0 1 −2 | 4.9823 | 17.79 | 2 | 18.6 | 0.2 | 14.2 | 7.6 |
| 0 1 2 | 4.7603 | 18.62 | 2 | 72.6 | 3.2 | 14.9 | 7.6 |
| 1 0 1 | 4.7027 | 18.85 | 2 | 104.3 | 6.3 | 5.7 | 1.1 |
| 1 0 −2 | 4.5688 | 19.41 | 2 | 145.6 | 11.7 | 13.6 | 5.9 |
| 0 0 3 | 4.2670 | 20.80 | 2 | 158.7 | 12.0 | 3.6 | 0.4 |
| −1 1 2 | 3.9507 | 22.49 | 2 | 113.7 | 5.2 | 29.0 | 19.9 |
| 1 1 1 | 3.8481 | 23.09 | 2 | 33.9 | 0.4 | 21.7 | 10.6 |
| 1 0 2 | 3.8144 | 23.30 | 2 | 185.3 | 12.9 | 20.0 | 8.8 |
| 0 2 0 | 3.7480 | 23.72 | 2 | 135.3 | 6.6 | 4.2 | 0.4 |
| 0 1 3 | 3.6369 | 24.46 | 2 | 143.7 | 7.0 | 20.3 | 8.3 |
| 0 0 4 | 3.2003 | 27.86 | 2 | 73.9 | 1.4 | 32.8 | 16.9 |
| 1 −2 0 | 3.1947 | 27.91 | 2 | 471.9 | 57.3 | 45.4 | 32.3 |
| 0 2 2 | 3.1711 | 28.12 | 2 | 161.3 | 6.6 | 27.4 | 11.6 |
| −1 2 1 | 3.1497 | 28.31 | 2 | 477.5 | 56.9 | 54.1 | 44.6 |
| 1 0 3 | 3.0942 | 28.83 | 2 | 644.1 | 99.6 | 79.3 | 92.5 |
| 1 0 −4 | 3.0052 | 29.70 | 2 | 666.4 | 100.0 | 82.9 | 95.6 |
| 1 2 −1 | 2.9990 | 29.77 | 2 | 551.4 | 68.2 | 71.5 | 70.8 |
| 1 2 0 | 2.9853 | 29.91 | 2 | 436.5 | 42.3 | 56.9 | 44.5 |
| 1 −1 3 | 2.9386 | 30.39 | 2 | 246.3 | 13.0 | 18.7 | 4.6 |
| 0 2 −3 | 2.8826 | 31.00 | 2 | 423.4 | 36.8 | 7.4 | 0.7 |
| 1 2 1 | 2.8234 | 31.66 | 2 | 208.2 | 8.5 | 44.1 | 24.0 |
| 1 −2 2 | 2.7847 | 32.12 | 2 | 122.4 | 2.9 | 50.0 | 30.0 |
| 2 0 −1 | 2.7594 | 32.42 | 2 | 553.9 | 57.2 | 12.6 | 1.9 |
| 0 2 3 | 2.7537 | 32.49 | 2 | 420.0 | 32.8 | 26.4 | 8.2 |
| −2 1 1 | 2.6447 | 33.87 | 2 | 246.0 | 10.3 | 7.2 | 0.6 |
| −1 2 3 | 2.6439 | 33.88 | 2 | 112.8 | 2.2 | 41.7 | 19.0 |
| 1 2 −3 | 2.6194 | 34.20 | 2 | 90.7 | 1.4 | 32.0 | 10.9 |
| 1 2 2 | 2.5745 | 34.82 | 2 | 101.3 | 1.6 | 30.2 | 9.5 |
| −2 1 2 | 2.5664 | 34.93 | 2 | 47.1 | 0.4 | 25.4 | 6.6 |
| 2 0 1 | 2.5637 | 34.97 | 2 | 68.9 | 0.8 | 29.3 | 8.8 |
| 1 0 4 | 2.5618 | 35.00 | 2 | 85.2 | 1.1 | 26.8 | 7.3 |
| 2 1 −1 | 2.5377 | 35.34 | 2 | 90.1 | 1.3 | 42.7 | 18.4 |
| 1 0 −5 | 2.4966 | 35.94 | 2 | 129.5 | 2.5 | 29.7 | 8.6 |
| 2 1 0 | 2.4957 | 35.96 | 2 | 29.2 | 0.1 | 26.4 | 6.8 |
| 0 2 −4 | 2.4912 | 36.02 | 2 | 420.5 | 26.2 | 17.7 | 3.0 |
| 2 1 −2 | 2.4829 | 36.15 | 2 | 82.8 | 1.0 | 26.1 | 6.6 |
| 0 3 −1 | 2.4739 | 36.28 | 2 | 21.5 | 0.1 | 28.4 | 7.7 |
| 0 1 −5 | 2.4577 | 36.53 | 2 | 6.3 | 0.0 | 34.3 | 11.1 |
| 0 2 4 | 2.3802 | 37.77 | 2 | 358.6 | 17.2 | 34.7 | 10.8 |
| 1 1 −5 | 2.3770 | 37.82 | 2 | 143.3 | 2.7 | 30.3 | 8.2 |
| 1 1 4 | 2.3731 | 37.88 | 2 | 73.3 | 0.7 | 31.0 | 8.5 |
| 0 3 −2 | 2.3648 | 38.02 | 2 | 99.6 | 1.3 | 47.1 | 19.6 |
| −1 1 5 | 2.3604 | 38.09 | 2 | 173.5 | 3.9 | 58.2 | 29.7 |
| 2 0 2 | 2.3514 | 38.25 | 2 | 149.3 | 2.9 | 30.7 | 8.2 |
| 1 2 −4 | 2.3483 | 38.30 | 2 | 95.2 | 1.2 | 40.9 | 14.5 |
| 1 −3 0 | 2.3350 | 38.52 | 2 | 146.9 | 2.8 | 53.3 | 24.5 |
| −1 3 1 | 2.3113 | 38.94 | 2 | 114.4 | 1.6 | 44.4 | 16.6 |
| 2 −1 2 | 2.2964 | 39.20 | 2 | 190.6 | 4.5 | 46.9 | 18.3 |
| 0 3 2 | 2.2921 | 39.28 | 2 | 137.4 | 2.3 | 33.7 | 9.4 |
| 2 0 −4 | 2.2844 | 39.41 | 2 | 187.7 | 4.3 | 49.3 | 20.1 |
| 1 −3 1 | 2.2832 | 39.43 | 2 | 231.9 | 6.5 | 33.5 | 9.2 |
| 2 −2 0 | 2.2787 | 39.52 | 2 | 92.0 | 1.0 | 35.9 | 10.6 |
| −2 2 2 | 2.2359 | 40.30 | 2 | 105.2 | 1.3 | 36.9 | 10.8 |
| 1 3 −1 | 2.2208 | 40.59 | 2 | 48.3 | 0.3 | 43.9 | 15.1 |
| 1 3 0 | 2.2100 | 40.80 | 2 | 59.6 | 0.4 | 50.1 | 19.5 |
| 2 1 2 | 2.1942 | 41.10 | 2 | 242.6 | 6.5 | 41.6 | 13.3 |
| 1 0 5 | 2.1693 | 41.60 | 2 | 112.1 | 1.4 | 66.9 | 33.6 |
| 2 1 −4 | 2.1683 | 41.62 | 2 | 111.8 | 1.3 | 29.3 | 6.4 |
| 0 2 −5 | 2.1610 | 41.77 | 2 | 99.1 | 1.0 | 36.4 | 9.9 |
| 0 0 6 | 2.1335 | 42.33 | 2 | 157.1 | 2.6 | 61.0 | 27.0 |
| 2 2 0 | 2.1269 | 42.47 | 2 | 13.0 | 0.0 | 39.3 | 11.2 |
| 2 0 3 | 2.1234 | 42.54 | 2 | 56.2 | 0.3 | 47.4 | 16.2 |
| −2 2 3 | 2.1221 | 42.57 | 2 | 142.3 | 2.1 | 33.8 | 8.2 |
| 1 0 −6 | 2.1206 | 42.60 | 2 | 56.8 | 0.3 | 49.3 | 17.4 |
| −1 3 3 | 2.0790 | 43.50 | 2 | 140.5 | 1.9 | 44.1 | 13.5 |
| 2 −2 2 | 2.0673 | 43.75 | 2 | 469.6 | 21.2 | 120.8 | 100.0 |
| 1 1 −6 | 2.0500 | 44.14 | 2 | 95.4 | 0.9 | 32.0 | 6.9 |
| 2 2 −3 | 2.0456 | 44.24 | 2 | 191.8 | 3.5 | 53.4 | 19.2 |
| −1 1 6 | 2.0312 | 44.57 | 2 | 158.6 | 2.3 | 40.0 | 10.6 |
| 0 1 6 | 2.0275 | 44.66 | 2 | 203.5 | 3.8 | 33.9 | 7.6 |
| 0 3 −4 | 2.0151 | 44.95 | 2 | 168.7 | 2.6 | 44.5 | 12.9 |
| −2 2 4 | 1.9753 | 45.90 | 2 | 427.9 | 15.8 | 109.1 | 75.1 |
| 2 2 −4 | 1.9268 | 47.13 | 2 | 402.5 | 13.2 | 92.3 | 51.4 |
| 2 2 2 | 1.9240 | 47.20 | 2 | 484.7 | 19.1 | 117.6 | 83.2 |
| 2 −2 3 | 1.9140 | 47.46 | 2 | 357.0 | 10.2 | 72.6 | 31.4 |
| −2 3 1 | 1.9138 | 47.47 | 2 | 124.9 | 1.2 | 47.9 | 13.7 |
| 0 2 −6 | 1.8921 | 48.05 | 2 | 164.2 | 2.1 | 35.7 | 7.4 |
| 1 3 3 | 1.8767 | 48.47 | 2 | 202.8 | 3.1 | 47.4 | 12.9 |
| 0 4 0 | 1.8740 | 48.54 | 2 | 569.5 | 24.7 | 122.2 | 85.7 |
| 0 4 −1 | 1.8666 | 48.75 | 2 | 166.4 | 2.1 | 36.6 | 7.6 |
| 2 −3 1 | 1.8631 | 48.84 | 2 | 222.4 | 3.7 | 61.3 | 21.3 |
| 1 2 −6 | 1.8597 | 48.94 | 2 | 126.1 | 1.2 | 36.3 | 7.5 |
| 1 0 −7 | 1.8365 | 49.60 | 2 | 180.7 | 2.4 | 45.1 | 11.3 |
| −1 2 6 | 1.8319 | 49.73 | 2 | 164.4 | 1.9 | 36.6 | 7.4 |
| 0 0 7 | 1.8287 | 49.82 | 2 | 491.6 | 17.3 | 85.8 | 40.4 |
| −2 2 5 | 1.8175 | 50.15 | 2 | 368.9 | 9.6 | 72.1 | 28.2 |
| −2 3 3 | 1.8054 | 50.51 | 2 | 256.7 | 4.6 | 61.5 | 20.3 |
| 0 1 −7 | 1.7958 | 50.80 | 2 | 258.1 | 4.6 | 53.3 | 15.1 |
| 2 2 −5 | 1.7904 | 50.96 | 2 | 474.1 | 15.3 | 105.0 | 58.3 |
| 1 1 6 | 1.7904 | 50.96 | 2 | 245.3 | 4.1 | 51.1 | 13.8 |
| 2 1 −6 | 1.7903 | 50.97 | 2 | 147.6 | 1.5 | 47.3 | 11.8 |
| 2 2 3 | 1.7875 | 51.05 | 2 | 283.6 | 5.5 | 61.4 | 19.9 |
| 2 3 −2 | 1.7818 | 51.23 | 2 | 79.5 | 0.4 | 42.0 | 9.2 |
| 1 4 −1 | 1.7409 | 52.52 | 2 | 140.9 | 1.3 | 44.7 | 10.0 |
| 2 3 1 | 1.7238 | 53.09 | 2 | 115.1 | 0.8 | 43.0 | 9.1 |
| 1 −2 6 | 1.7217 | 53.16 | 2 | 363.2 | 8.2 | 64.8 | 20.7 |
| −3 2 1 | 1.6965 | 54.01 | 2 | 301.5 | 5.4 | 53.6 | 13.8 |
| 1 4 1 | 1.6951 | 54.06 | 2 | 184.7 | 2.0 | 36.9 | 6.6 |
| −3 1 4 | 1.6871 | 54.33 | 2 | 128.4 | 1.0 | 37.1 | 6.5 |
| −3 2 2 | 1.6854 | 54.39 | 2 | 378.6 | 8.4 | 76.5 | 27.8 |
| 3 0 2 | 1.6648 | 55.12 | 2 | 434.7 | 10.8 | 87.3 | 35.5 |
| 1 2 −7 | 1.6636 | 55.17 | 2 | 361.1 | 7.4 | 55.7 | 14.4 |
| 1 −4 3 | 1.6588 | 55.34 | 2 | 483.7 | 13.2 | 88.4 | 36.1 |
| 3 −1 2 | 1.6529 | 55.55 | 2 | 334.7 | 6.3 | 63.1 | 18.3 |
| −1 2 7 | 1.6351 | 56.21 | 2 | 341.2 | 6.3 | 61.2 | 16.9 |
| 1 2 6 | 1.6337 | 56.26 | 2 | 345.4 | 6.5 | 56.1 | 14.2 |
| 3 −2 1 | 1.6334 | 56.28 | 2 | 151.8 | 1.3 | 38.0 | 6.5 |
| 3 0 −5 | 1.6229 | 56.67 | 2 | 477.2 | 12.2 | 82.1 | 30.0 |
| 3 2 −1 | 1.6090 | 57.21 | 2 | 265.7 | 3.7 | 46.4 | 9.5 |
| 3 2 −2 | 1.6074 | 57.27 | 2 | 424.4 | 9.4 | 71.6 | 22.5 |
| 0 0 8 | 1.6001 | 57.55 | 2 | 91.0 | 0.4 | 45.8 | 9.1 |
| 3 1 2 | 1.5988 | 57.61 | 2 | 198.3 | 2.0 | 67.1 | 19.6 |
| −2 4 1 | 1.5983 | 57.63 | 2 | 396.8 | 8.1 | 25.6 | 2.9 |
| 1 4 −4 | 1.5925 | 57.86 | 2 | 517.5 | 13.7 | 86.7 | 32.4 |
| −1 4 4 | 1.5878 | 58.04 | 2 | 425.3 | 9.2 | 68.2 | 19.9 |
| 0 3 6 | 1.5868 | 58.08 | 2 | 211.2 | 2.3 | 38.8 | 6.5 |
| −3 2 4 | 1.5853 | 58.14 | 2 | 167.8 | 1.4 | 47.5 | 9.7 |
| 3 2 −3 | 1.5811 | 58.31 | 2 | 136.6 | 0.9 | 50.9 | 11.1 |
| 2 −3 4 | 1.5768 | 58.49 | 2 | 214.8 | 2.3 | 47.0 | 9.4 |
| 1 4 3 | 1.5524 | 59.50 | 2 | 429.0 | 8.8 | 68.5 | 19.4 |
| 1 −3 6 | 1.5485 | 59.66 | 2 | 230.0 | 2.5 | 58.7 | 14.2 |
| 1 −2 7 | 1.5431 | 59.89 | 2 | 317.6 | 4.8 | 65.9 | 17.8 |
| 2 4 −1 | 1.5064 | 61.51 | 2 | 449.6 | 9.0 | 45.7 | 8.2 |
| 2 0 −8 | 1.5026 | 61.68 | 2 | 407.7 | 7.4 | 42.3 | 7.0 |
| 0 5 0 | 1.4992 | 61.84 | 2 | 163.2 | 1.2 | 49.9 | 9.7 |
| 1 2 −8 | 1.4978 | 61.90 | 2 | 331.9 | 4.8 | 46.5 | 8.4 |
| −3 3 3 | 1.4906 | 62.23 | 2 | 238.6 | 2.5 | 54.0 | 11.3 |
| 0 5 1 | 1.4811 | 62.67 | 2 | 161.0 | 1.1 | 46.0 | 8.1 |
| 0 4 5 | 1.4800 | 62.73 | 2 | 203.8 | 1.8 | 46.9 | 8.4 |
| 0 5 −2 | 1.4749 | 62.97 | 2 | 186.5 | 1.5 | 61.6 | 14.4 |
| 3 2 −5 | 1.4703 | 63.19 | 2 | 152.2 | 1.0 | 41.8 | 6.6 |
| 1 0 8 | 1.4647 | 63.46 | 2 | 125.3 | 0.7 | 43.0 | 6.9 |
| −1 3 7 | 1.4646 | 63.46 | 2 | 101.8 | 0.4 | 48.0 | 8.7 |
| 1 3 6 | 1.4541 | 63.98 | 2 | 132.2 | 0.7 | 58.2 | 12.6 |
| 0 4 −6 | 1.4413 | 64.61 | 2 | 142.6 | 0.8 | 56.8 | 11.8 |
| 1 −3 7 | 1.4161 | 65.91 | 2 | 182.0 | 1.3 | 51.8 | 9.5 |
| −1 4 6 | 1.3922 | 67.19 | 2 | 111.2 | 0.5 | 66.5 | 15.3 |
| 4 0 −2 | 1.3797 | 67.88 | 2 | 370.0 | 4.9 | 85.4 | 24.9 |
| 0 3 −8 | 1.3767 | 68.05 | 2 | 103.4 | 0.4 | 44.2 | 6.6 |
| 4 0 −1 | 1.3764 | 68.06 | 2 | 41.7 | 0.1 | 46.6 | 7.4 |
| −4 1 2 | 1.3726 | 68.28 | 2 | 277.1 | 2.7 | 44.4 | 6.7 |
| 1 −4 6 | 1.3707 | 68.39 | 2 | 121.9 | 0.5 | 44.4 | 6.7 |
| 4 0 −3 | 1.3672 | 68.59 | 2 | 236.4 | 2.0 | 67.7 | 15.4 |
| 4 −1 0 | 1.3532 | 69.40 | 2 | 107.0 | 0.4 | 44.2 | 6.5 |

### Limits

As a test, six supercells were drawn from the harmonic phonons' own distribution of displacements, with zero-point motion. This is the rms force that the harmonic constants miss in them, as a share of the whole, at the first of 100, 300 and 600 K where it passes 40%. The test's supercell is smaller than the phonons', and has harmonic constants of its own. A large share need not shift an element's mean frequency much.

| T (K) | All atoms of ordering F2-1 | O | F | Cd | Pb | Bi |
| --- | --- | --- | --- | --- | --- | --- |
| 100 | 68% | 75% | 27% | 27% | 21% | 23% |

| T (K) | All atoms of ordering F2-6 | O | F | Cd | Pb | Bi |
| --- | --- | --- | --- | --- | --- | --- |
| 100 | 64% | 69% | 22% | 26% | 23% | 21% |

Texture, absorption, anomalous scattering and diffuse scattering are left out. No thermal expansion could be calculated for ordering F2-6, so its cell is the static one, and a warm sample's lines would shift. Each ordering is periodic, so lines that come only from its order would be weaker, broader or absent in a disordered sample. The neutron pattern is the nuclei's alone, with no magnetic lines. Neutrons are strongly absorbed by natural Cd, and that absorption is left out. In ordering F2-1 68% of the rms force at 100 K isn't harmonic, so its values at that temperature and above are rough. In ordering F2-6 64% of the rms force at 100 K isn't harmonic, so its values at that temperature and above are rough. No separate long-range electric term is added to the phonons, so the splitting of longitudinal from transverse optical modes is missing at Γ and rough near it.

## Local structure and the atoms' vibrations of polymorph F2

The phonons here are calculated in the learned interatomic potential that was used for the structure search.

Total scattering and X-ray absorption fine structure see distances between atoms, blurred by vibration. Neighbours tend to move together, so the blur is less than their separate motions would give. For two atoms joined by the unit vector d, the mean square relative displacement is σ² = d·U₁·d + d·U₂·d − 2⟨(d·u₁)(d·u₂)⟩, where U is an atom's own mean square displacement and the last term is summed over all the phonons with their phases.

Polymorph F2 is an ensemble of orderings. This covers ordering F2-1 (P1, 36 atoms) and ordering F2-6 (P1, 36 atoms), which stand for 93% and 7% of its weight at 300 K, each for itself and for any uncalculated orderings that are assigned to it.

### Ordering F2-1

The phonons are the learned potential's, from a supercell of 2952 atoms and a mesh of 12×8×4 wave vectors. Distances are those of its static structure, with no thermal expansion.

#### Near contacts

Each row is a set of contacts that symmetry makes equal, in the first shell of its two elements. Two elements are listed if their shortest distance is within 1.25 times the larger of their nearest-neighbour distances. A shell ends at the widest gap in their distances that begins within 1.35 times the shortest. σ² is in Å². The last column is the share of the two atoms' separate motion at 300 K that their moving together removes.

| Pair | Length (Å) | In the primitive cell | σ² at 20 K | σ² at 100 K | σ² at 200 K | σ² at 300 K | σ² at 450 K | σ² at 600 K | Correlation |
| --- | --- | --- | --- | --- | --- | --- | --- | --- | --- |
| O–O | 1.203 | 1 | 0.0013 | 0.0013 | 0.0013 | 0.0013 | 0.0013 | 0.0014 | 98% |
| O–O | 1.205 | 1 | 0.0013 | 0.0013 | 0.0013 | 0.0013 | 0.0013 | 0.0014 | 98% |
| Cd–O | 2.120 | 1 | 0.0024 | 0.0026 | 0.0030 | 0.0036 | 0.0048 | 0.0060 | 73% |
| Cd–O | 2.161 | 1 | 0.0027 | 0.0029 | 0.0034 | 0.0042 | 0.0056 | 0.0072 | 70% |
| Cd–O | 2.203 | 1 | 0.0031 | 0.0034 | 0.0041 | 0.0052 | 0.0071 | 0.0091 | 69% |
| Cd–O | 2.224 | 1 | 0.0031 | 0.0034 | 0.0043 | 0.0054 | 0.0074 | 0.0096 | 67% |
| Cd–O | 2.238 | 1 | 0.0034 | 0.0037 | 0.0047 | 0.0060 | 0.0083 | 0.0106 | 64% |
| Cd–O | 2.256 | 1 | 0.0037 | 0.0041 | 0.0053 | 0.0069 | 0.0096 | 0.0124 | 62% |
| Cd–O | 2.276 | 1 | 0.0034 | 0.0039 | 0.0053 | 0.0070 | 0.0097 | 0.0126 | 57% |
| Cd–O | 2.283 | 1 | 0.0035 | 0.0040 | 0.0053 | 0.0069 | 0.0096 | 0.0125 | 57% |
| Cd–O | 2.286 | 1 | 0.0037 | 0.0040 | 0.0051 | 0.0065 | 0.0091 | 0.0117 | 62% |
| Cd–O | 2.295 | 1 | 0.0038 | 0.0044 | 0.0058 | 0.0077 | 0.0108 | 0.0141 | 59% |
| Cd–O | 2.300 | 1 | 0.0039 | 0.0045 | 0.0060 | 0.0080 | 0.0112 | 0.0146 | 59% |
| Cd–O | 2.324 | 1 | 0.0040 | 0.0045 | 0.0061 | 0.0081 | 0.0114 | 0.0148 | 51% |
| Cd–O | 2.348 | 1 | 0.0043 | 0.0049 | 0.0067 | 0.0090 | 0.0128 | 0.0167 | 57% |
| Cd–O | 2.354 | 1 | 0.0041 | 0.0048 | 0.0066 | 0.0088 | 0.0125 | 0.0163 | 54% |
| Cd–O | 2.365 | 1 | 0.0047 | 0.0058 | 0.0085 | 0.0117 | 0.0168 | 0.0221 | 36% |
| Cd–O | 2.377 | 1 | 0.0042 | 0.0053 | 0.0079 | 0.0108 | 0.0154 | 0.0202 | 40% |
| Cd–O | 2.534 | 1 | 0.0072 | 0.0102 | 0.0168 | 0.0241 | 0.0354 | 0.0469 | 17% |
| Cd–O | 2.583 | 1 | 0.0062 | 0.0093 | 0.0152 | 0.0218 | 0.0319 | 0.0422 | 7% |
| Cd–O | 2.625 | 1 | 0.0071 | 0.0108 | 0.0180 | 0.0259 | 0.0381 | 0.0505 | 4% |
| Pb–O | 2.067 | 1 | 0.0022 | 0.0022 | 0.0024 | 0.0028 | 0.0036 | 0.0044 | 80% |
| Pb–O | 2.069 | 1 | 0.0023 | 0.0023 | 0.0025 | 0.0030 | 0.0038 | 0.0047 | 81% |
| Pb–O | 2.147 | 1 | 0.0026 | 0.0027 | 0.0031 | 0.0038 | 0.0050 | 0.0063 | 78% |
| Pb–O | 2.155 | 1 | 0.0024 | 0.0026 | 0.0031 | 0.0038 | 0.0050 | 0.0063 | 71% |
| Pb–O | 2.316 | 1 | 0.0036 | 0.0043 | 0.0060 | 0.0080 | 0.0113 | 0.0148 | 46% |
| Pb–O | 2.476 | 1 | 0.0040 | 0.0056 | 0.0086 | 0.0119 | 0.0172 | 0.0226 | 27% |
| Bi–O | 2.063 | 1 | 0.0021 | 0.0021 | 0.0023 | 0.0027 | 0.0034 | 0.0042 | 83% |
| Bi–O | 2.081 | 1 | 0.0021 | 0.0022 | 0.0024 | 0.0028 | 0.0035 | 0.0044 | 78% |
| Bi–O | 2.090 | 1 | 0.0024 | 0.0025 | 0.0028 | 0.0033 | 0.0043 | 0.0055 | 72% |
| Bi–O | 2.097 | 1 | 0.0023 | 0.0024 | 0.0027 | 0.0033 | 0.0043 | 0.0053 | 72% |
| Bi–O | 2.097 | 1 | 0.0024 | 0.0025 | 0.0028 | 0.0034 | 0.0044 | 0.0055 | 73% |
| Bi–O | 2.106 | 1 | 0.0024 | 0.0025 | 0.0029 | 0.0034 | 0.0045 | 0.0056 | 71% |
| Bi–O | 2.118 | 1 | 0.0022 | 0.0023 | 0.0027 | 0.0031 | 0.0041 | 0.0051 | 80% |
| Bi–O | 2.121 | 1 | 0.0024 | 0.0026 | 0.0030 | 0.0036 | 0.0047 | 0.0059 | 71% |
| Bi–O | 2.129 | 1 | 0.0024 | 0.0025 | 0.0030 | 0.0037 | 0.0050 | 0.0063 | 73% |
| Bi–O | 2.133 | 1 | 0.0026 | 0.0028 | 0.0032 | 0.0039 | 0.0051 | 0.0065 | 69% |
| Bi–O | 2.163 | 1 | 0.0027 | 0.0029 | 0.0035 | 0.0043 | 0.0057 | 0.0073 | 80% |
| Bi–O | 2.182 | 1 | 0.0028 | 0.0031 | 0.0039 | 0.0049 | 0.0067 | 0.0086 | 71% |
| Bi–O | 2.183 | 1 | 0.0027 | 0.0029 | 0.0036 | 0.0045 | 0.0061 | 0.0077 | 69% |
| Bi–O | 2.187 | 1 | 0.0028 | 0.0030 | 0.0037 | 0.0046 | 0.0062 | 0.0080 | 71% |
| Bi–O | 2.202 | 1 | 0.0029 | 0.0032 | 0.0039 | 0.0049 | 0.0067 | 0.0086 | 70% |
| Bi–O | 2.207 | 1 | 0.0029 | 0.0031 | 0.0039 | 0.0049 | 0.0066 | 0.0085 | 64% |
| Bi–O | 2.222 | 1 | 0.0029 | 0.0033 | 0.0042 | 0.0053 | 0.0073 | 0.0094 | 72% |
| Bi–O | 2.269 | 1 | 0.0035 | 0.0039 | 0.0051 | 0.0067 | 0.0093 | 0.0121 | 65% |
| Bi–O | 2.274 | 1 | 0.0037 | 0.0045 | 0.0064 | 0.0086 | 0.0122 | 0.0159 | 53% |
| Bi–O | 2.330 | 1 | 0.0040 | 0.0047 | 0.0066 | 0.0089 | 0.0127 | 0.0166 | 54% |
| Bi–O | 2.332 | 1 | 0.0045 | 0.0059 | 0.0089 | 0.0123 | 0.0178 | 0.0234 | 31% |
| Bi–O | 2.355 | 1 | 0.0039 | 0.0047 | 0.0066 | 0.0089 | 0.0126 | 0.0165 | 44% |
| Bi–O | 2.374 | 1 | 0.0032 | 0.0041 | 0.0059 | 0.0079 | 0.0112 | 0.0146 | 44% |
| Bi–O | 2.377 | 1 | 0.0043 | 0.0054 | 0.0079 | 0.0109 | 0.0156 | 0.0204 | 43% |
| Bi–O | 2.412 | 1 | 0.0041 | 0.0058 | 0.0090 | 0.0125 | 0.0181 | 0.0238 | 25% |
| Bi–O | 2.709 | 1 | 0.0061 | 0.0085 | 0.0137 | 0.0195 | 0.0286 | 0.0377 | 19% |
| Bi–O | 2.756 | 1 | 0.0058 | 0.0079 | 0.0126 | 0.0179 | 0.0261 | 0.0345 | 21% |
| Cd–F | 2.168 | 1 | 0.0030 | 0.0032 | 0.0038 | 0.0049 | 0.0066 | 0.0085 | 73% |
| Cd–F | 2.200 | 1 | 0.0032 | 0.0035 | 0.0044 | 0.0057 | 0.0079 | 0.0102 | 66% |
| Cd–F | 2.205 | 1 | 0.0035 | 0.0037 | 0.0047 | 0.0061 | 0.0084 | 0.0110 | 77% |
| Cd–F | 2.207 | 1 | 0.0035 | 0.0038 | 0.0049 | 0.0065 | 0.0091 | 0.0118 | 71% |
| Cd–F | 2.217 | 1 | 0.0036 | 0.0039 | 0.0050 | 0.0066 | 0.0092 | 0.0120 | 80% |
| Cd–F | 2.233 | 1 | 0.0035 | 0.0039 | 0.0052 | 0.0070 | 0.0098 | 0.0127 | 74% |
| Cd–F | 2.235 | 1 | 0.0036 | 0.0039 | 0.0050 | 0.0066 | 0.0093 | 0.0120 | 70% |
| Cd–F | 2.257 | 1 | 0.0037 | 0.0041 | 0.0054 | 0.0071 | 0.0101 | 0.0131 | 69% |
| Cd–F | 2.267 | 1 | 0.0040 | 0.0045 | 0.0061 | 0.0083 | 0.0118 | 0.0154 | 65% |
| Cd–F | 2.304 | 1 | 0.0044 | 0.0050 | 0.0070 | 0.0095 | 0.0136 | 0.0179 | 71% |
| Cd–F | 2.456 | 1 | 0.0075 | 0.0125 | 0.0218 | 0.0317 | 0.0468 | 0.0621 | 12% |
| Bi–F | 2.283 | 1 | 0.0034 | 0.0039 | 0.0054 | 0.0073 | 0.0104 | 0.0135 | 60% |
| Bi–F | 2.324 | 1 | 0.0040 | 0.0051 | 0.0077 | 0.0106 | 0.0153 | 0.0201 | 51% |
| Bi–F | 2.506 | 1 | 0.0054 | 0.0069 | 0.0108 | 0.0152 | 0.0222 | 0.0293 | 38% |
| Bi–F | 2.514 | 1 | 0.0038 | 0.0045 | 0.0064 | 0.0087 | 0.0125 | 0.0164 | 50% |
| Bi–F | 2.534 | 1 | 0.0055 | 0.0074 | 0.0118 | 0.0167 | 0.0245 | 0.0323 | 27% |
| Bi–F | 2.582 | 1 | 0.0058 | 0.0082 | 0.0135 | 0.0194 | 0.0285 | 0.0377 | 22% |

Where a shell is narrow, a measurement sees its thermal σ² and the static variance of its lengths added together. By kind, and split at any gap of over 0.2 Å, these are:

| Pair | Contacts in the primitive cell | Mean length (Å) | Static variance (Å²) | Thermal σ² at 20 K (Å²) | At 300 K | Range of lengths (Å) | Range of σ² at 300 K |
| --- | --- | --- | --- | --- | --- | --- | --- |
| O–O | 2 | 1.204 | 0.0000 | 0.0013 | 0.0013 | 1.203 to 1.205 | 0.0013 to 0.0013 |
| Cd–O | 19 | 2.324 | 0.0168 | 0.0041 | 0.0099 | 2.120 to 2.625 | 0.0036 to 0.0259 |
| Pb–O | 6 | 2.205 | 0.0215 | 0.0028 | 0.0055 | 2.067 to 2.476 | 0.0028 to 0.0119 |
| Bi–O from 2.06 Å | 25 | 2.204 | 0.0110 | 0.0030 | 0.0057 | 2.063 to 2.412 | 0.0027 to 0.0125 |
| Bi–O from 2.71 Å | 2 | 2.732 | 0.0006 | 0.0060 | 0.0187 | 2.709 to 2.756 | 0.0179 to 0.0195 |
| Cd–F | 11 | 2.250 | 0.0055 | 0.0040 | 0.0091 | 2.168 to 2.456 | 0.0049 to 0.0317 |
| Bi–F | 6 | 2.457 | 0.0125 | 0.0047 | 0.0130 | 2.283 to 2.582 | 0.0073 to 0.0194 |

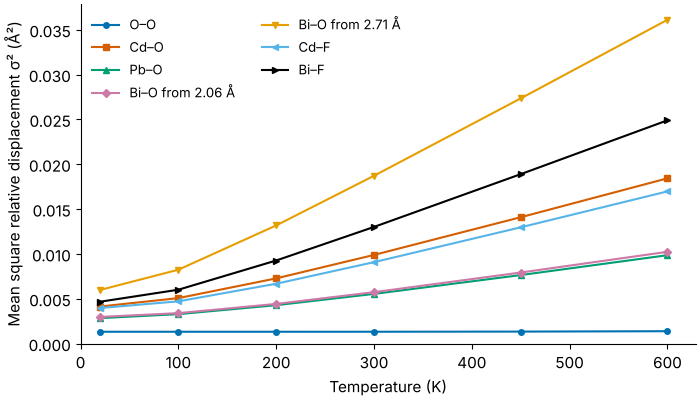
The mean σ² of each kind of near contact in ordering F2-1. A stiff bond has a small value that rises slowly.

#### Pair distribution

Every pair within 13.5 Å adds a Gaussian of variance σ² at its distance. With ρᵢⱼ(r) the pairs of two elements per Å and per atom, each counted from both of its atoms, ρ the atoms per Å³ and w an element's weight, G(r) = Σ wᵢ·wⱼ·ρᵢⱼ(r)/(⟨w⟩²·r) − 4πr·ρ. Here ρ = 1/14.921. For X-rays w is taken as the atomic number, and for neutrons it is the natural element's scattering length in pymatgen's table. At 300 K, in 1/Å²:

| r (Å) | X-rays | neutrons |
| --- | --- | --- |
| 1.20 | −0.93 | −0.13 |
| 1.30 | −1.09 | −1.07 |
| 1.40 | −1.18 | −1.18 |
| 1.50 | −1.26 | −1.26 |
| 1.60 | −1.35 | −1.35 |
| 1.70 | −1.43 | −1.43 |
| 1.80 | −1.52 | −1.52 |
| 1.90 | −1.59 | −1.59 |
| 2.00 | −1.09 | −0.74 |
| 2.10 | 1.05 | 2.62 |
| 2.20 | 1.19 | 2.74 |
| 2.30 | 0.31 | 1.43 |
| 2.40 | −0.66 | 0.07 |
| 2.50 | −1.31 | −0.70 |
| 2.60 | −1.64 | −0.65 |
| 2.70 | −1.82 | −0.27 |
| 2.80 | −1.93 | 0.06 |
| 2.90 | −2.01 | 0.10 |
| 3.00 | −1.99 | 0.01 |
| 3.10 | −1.82 | −0.22 |
| 3.20 | −1.74 | −0.51 |
| 3.30 | −1.02 | −0.53 |
| 3.40 | 2.77 | 0.24 |
| 3.50 | 4.80 | 0.65 |
| 3.60 | 3.83 | 0.34 |
| 3.70 | 3.62 | 0.18 |
| 3.80 | 2.70 | −0.03 |
| 3.90 | 2.63 | 0.11 |
| 4.00 | 2.63 | 0.32 |
| 4.10 | 2.18 | 0.37 |
| 4.20 | 1.75 | 0.41 |
| 4.30 | 0.82 | 0.16 |
| 4.40 | −0.56 | −0.13 |
| 4.50 | −1.43 | 0.03 |
| 4.60 | −1.55 | 0.41 |
| 4.70 | −1.53 | 0.53 |
| 4.80 | −1.60 | 0.35 |
| 4.90 | −1.70 | −0.11 |
| 5.00 | −1.62 | −0.59 |
| 5.10 | −1.80 | −0.85 |
| 5.20 | −2.24 | −0.86 |
| 5.30 | −2.04 | −0.60 |
| 5.40 | −0.69 | −0.05 |
| 5.50 | 0.76 | 0.47 |
| 5.60 | 0.17 | 0.37 |
| 5.70 | −1.30 | −0.05 |
| 5.80 | −1.91 | −0.34 |
| 5.90 | −2.00 | −0.52 |
| 6.00 | −1.69 | −0.55 |
| 6.10 | −0.45 | −0.39 |
| 6.20 | 1.11 | −0.05 |
| 6.30 | 2.04 | 0.29 |
| 6.40 | 2.38 | 0.40 |
| 6.50 | 2.13 | 0.24 |
| 6.60 | 1.76 | 0.12 |
| 6.70 | 2.08 | 0.29 |
| 6.80 | 2.27 | 0.47 |
| 6.90 | 1.91 | 0.43 |
| 7.00 | 1.39 | 0.34 |
| 7.10 | 0.63 | 0.33 |
| 7.20 | −0.04 | 0.27 |
| 7.30 | −0.64 | −0.02 |
| 7.40 | −1.25 | −0.29 |
| 7.50 | −0.98 | −0.20 |
| 7.60 | 0.47 | 0.19 |
| 7.70 | 0.88 | 0.22 |
| 7.80 | −0.46 | −0.28 |
| 7.90 | −1.72 | −0.63 |
| 8.00 | −2.16 | −0.50 |

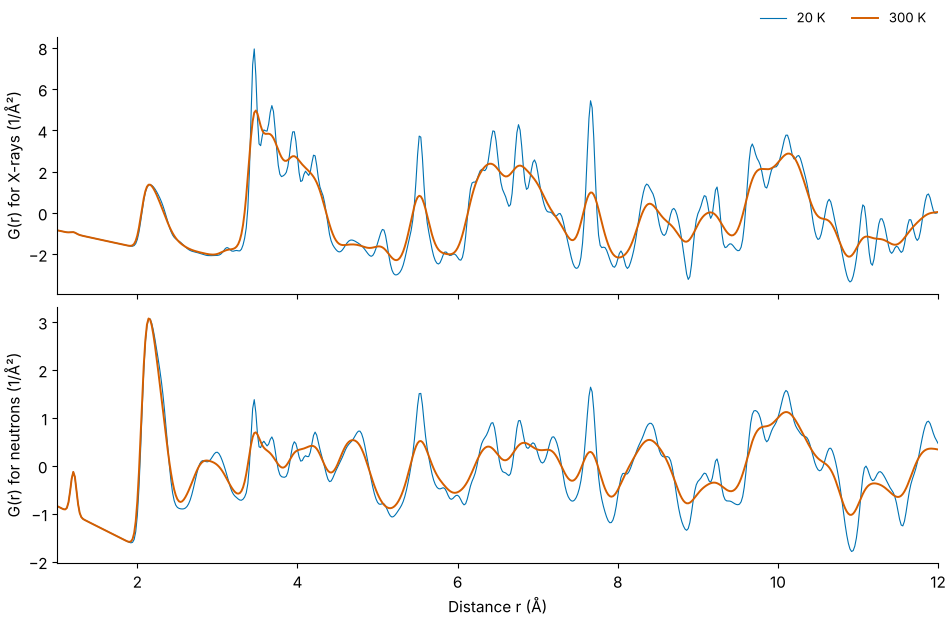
The reduced pair distribution function of ordering F2-1 at 20 and 300 K, weighted for X-rays and for neutrons. The peaks' widths come from harmonic vibration alone, with no instrument's blur.

#### Kinetic energies and isotopes

An atom's kinetic energy K is half of its share of every mode's energy, and its mean force constant is its mass times its mean square angular frequency. K exceeds the classical 3kT/2 by an amount that, when hot, goes as the force constant over the mass, so among one element's sites the stiffest draws the heavy isotopes most. Modes too soft to count elsewhere are given their classical energy here. For a nominal isotope one unit heavier than the element's mean mass m, whether or not it has one, ln β = (K/kT − 3/2)/(m + 1), to first order in the mass. For the first site below at 300 K that is (50.225/25.852 − 1.5)/(16.00 + 1) = 26.05×10⁻³. Between two phases at equilibrium the difference of their 1000 ln β is the vibrational part of the fractionation, per thousand. In the heaviest elements the nucleus's size matters more.

| Element | Atoms | Nearest neighbour (Å) | K at 20 K (meV) | K at 300 K | K at 600 K | Force constant (N/m) | 1000 ln β at 300 K | At 600 K |
| --- | --- | --- | --- | --- | --- | --- | --- | --- |
| O | 1 | 2.118 | 34.703 | 50.225 | 83.698 | 160 | 26.05 | 6.99 |
| O | 1 | 2.097 | 37.290 | 51.533 | 84.409 | 179 | 29.03 | 7.80 |
| O | 1 | 2.238 | 33.631 | 48.630 | 82.714 | 133 | 22.42 | 5.87 |
| O | 1 | 2.147 | 34.560 | 49.604 | 83.285 | 148 | 24.63 | 6.52 |
| O | 1 | 2.090 | 36.092 | 50.318 | 83.674 | 159 | 26.26 | 6.96 |
| O | 1 | 2.069 | 37.219 | 51.549 | 84.394 | 178 | 29.06 | 7.78 |
| O | 1 | 2.067 | 36.043 | 50.768 | 83.954 | 166 | 27.28 | 7.28 |
| O | 1 | 2.106 | 37.545 | 51.002 | 84.036 | 168 | 27.82 | 7.37 |
| O | 1 | 1.205 | 32.669 | 57.634 | 90.703 | 405 | 42.91 | 14.96 |
| O | 1 | 2.063 | 41.637 | 54.024 | 85.791 | 215 | 34.69 | 9.37 |
| O | 1 | 1.203 | 34.878 | 58.440 | 91.239 | 422 | 44.74 | 15.57 |
| O | 1 | 2.161 | 35.137 | 50.056 | 83.551 | 156 | 25.66 | 6.82 |
| O | 1 | 1.205 | 32.578 | 57.776 | 90.805 | 408 | 43.23 | 15.07 |
| O | 1 | 2.097 | 34.249 | 49.422 | 83.196 | 146 | 24.22 | 6.42 |
| O | 1 | 2.081 | 37.230 | 51.850 | 84.591 | 183 | 29.74 | 8.00 |
| O | 1 | 2.133 | 35.579 | 50.236 | 83.637 | 158 | 26.07 | 6.92 |
| O | 1 | 2.121 | 39.112 | 51.954 | 84.568 | 182 | 29.98 | 7.98 |
| O | 1 | 1.203 | 31.924 | 57.687 | 90.809 | 410 | 43.03 | 15.08 |
| F | 1 | 2.168 | 23.510 | 44.144 | 80.327 | 84 | 10.38 | 2.68 |
| F | 1 | 2.205 | 25.394 | 44.619 | 80.561 | 91 | 11.30 | 2.91 |
| F | 1 | 2.200 | 19.155 | 42.935 | 79.712 | 66 | 8.04 | 2.09 |
| F | 1 | 2.207 | 19.712 | 42.827 | 79.645 | 64 | 7.83 | 2.02 |
| F | 1 | 2.217 | 24.156 | 44.176 | 80.333 | 84 | 10.44 | 2.69 |
| F | 1 | 2.233 | 22.186 | 43.637 | 80.063 | 76 | 9.40 | 2.42 |
| Cd | 1 | 2.200 | 12.359 | 40.399 | 78.380 | 148 | 0.55 | 0.14 |
| Cd | 1 | 2.203 | 12.726 | 40.623 | 78.499 | 169 | 0.63 | 0.16 |
| Cd | 1 | 2.256 | 10.642 | 39.971 | 78.161 | 108 | 0.41 | 0.10 |
| Cd | 1 | 2.120 | 12.310 | 40.667 | 78.525 | 174 | 0.64 | 0.17 |
| Cd | 1 | 2.161 | 12.876 | 40.713 | 78.546 | 178 | 0.66 | 0.17 |
| Pb | 1 | 2.067 | 12.050 | 40.675 | 78.541 | 328 | 0.35 | 0.09 |
| Bi | 1 | 2.202 | 9.372 | 39.801 | 78.077 | 174 | 0.19 | 0.05 |
| Bi | 1 | 2.090 | 14.568 | 41.331 | 78.877 | 443 | 0.47 | 0.12 |
| Bi | 1 | 2.129 | 10.546 | 40.106 | 78.237 | 228 | 0.24 | 0.06 |
| Bi | 1 | 2.063 | 10.856 | 40.304 | 78.347 | 266 | 0.28 | 0.07 |
| Bi | 1 | 2.163 | 10.395 | 40.144 | 78.257 | 235 | 0.25 | 0.06 |
| Bi | 1 | 2.081 | 10.683 | 40.177 | 78.275 | 241 | 0.26 | 0.07 |

### Ordering F2-6

The phonons are the learned potential's, from a supercell of 3024 atoms and a mesh of 12×8×4 wave vectors. Distances are those of its static structure, with no thermal expansion.

#### Near contacts

Each row is a set of contacts that symmetry makes equal, in the first shell of its two elements. Two elements are listed if their shortest distance is within 1.25 times the larger of their nearest-neighbour distances. A shell ends at the widest gap in their distances that begins within 1.35 times the shortest. σ² is in Å². The last column is the share of the two atoms' separate motion at 300 K that their moving together removes.

| Pair | Length (Å) | In the primitive cell | σ² at 20 K | σ² at 100 K | σ² at 200 K | σ² at 300 K | σ² at 450 K | σ² at 600 K | Correlation |
| --- | --- | --- | --- | --- | --- | --- | --- | --- | --- |
| O–O | 1.205 | 1 | 0.0013 | 0.0013 | 0.0013 | 0.0013 | 0.0013 | 0.0014 | 98% |
| O–O | 1.206 | 1 | 0.0013 | 0.0013 | 0.0013 | 0.0013 | 0.0013 | 0.0014 | 99% |
| O–F | 2.684 | 1 | 0.0092 | 0.0112 | 0.0168 | 0.0235 | 0.0340 | 0.0447 | 38% |
| O–F | 2.732 | 1 | 0.0099 | 0.0123 | 0.0187 | 0.0263 | 0.0382 | 0.0503 | 33% |
| O–F | 2.745 | 1 | 0.0093 | 0.0120 | 0.0186 | 0.0262 | 0.0381 | 0.0502 | 30% |
| O–F | 2.752 | 1 | 0.0102 | 0.0140 | 0.0225 | 0.0321 | 0.0469 | 0.0619 | 31% |
| O–F | 2.762 | 1 | 0.0108 | 0.0142 | 0.0226 | 0.0320 | 0.0468 | 0.0618 | 34% |
| O–F | 2.800 | 1 | 0.0108 | 0.0133 | 0.0205 | 0.0290 | 0.0422 | 0.0556 | 45% |
| O–F | 2.810 | 1 | 0.0069 | 0.0084 | 0.0122 | 0.0167 | 0.0239 | 0.0312 | 48% |
| O–F | 2.814 | 1 | 0.0066 | 0.0082 | 0.0119 | 0.0163 | 0.0232 | 0.0304 | 47% |
| O–F | 2.844 | 1 | 0.0079 | 0.0095 | 0.0138 | 0.0189 | 0.0272 | 0.0357 | 47% |
| O–F | 2.863 | 1 | 0.0067 | 0.0080 | 0.0112 | 0.0151 | 0.0215 | 0.0281 | 43% |
| O–F | 2.888 | 1 | 0.0071 | 0.0086 | 0.0124 | 0.0169 | 0.0242 | 0.0317 | 42% |
| O–F | 2.890 | 1 | 0.0109 | 0.0147 | 0.0236 | 0.0336 | 0.0491 | 0.0649 | 24% |
| O–F | 2.906 | 1 | 0.0153 | 0.0245 | 0.0428 | 0.0623 | 0.0922 | 0.1223 | 33% |
| O–F | 2.919 | 1 | 0.0120 | 0.0172 | 0.0286 | 0.0411 | 0.0604 | 0.0799 | 22% |
| O–F | 2.933 | 1 | 0.0068 | 0.0087 | 0.0129 | 0.0178 | 0.0255 | 0.0334 | 36% |
| O–F | 2.952 | 1 | 0.0075 | 0.0092 | 0.0134 | 0.0184 | 0.0265 | 0.0347 | 39% |
| O–F | 2.955 | 1 | 0.0079 | 0.0098 | 0.0145 | 0.0200 | 0.0288 | 0.0378 | 35% |
| O–F | 2.958 | 1 | 0.0167 | 0.0364 | 0.0673 | 0.0994 | 0.1479 | 0.1967 | 29% |
| O–F | 2.966 | 1 | 0.0071 | 0.0087 | 0.0127 | 0.0174 | 0.0249 | 0.0326 | 27% |
| O–F | 2.981 | 1 | 0.0076 | 0.0091 | 0.0131 | 0.0179 | 0.0256 | 0.0336 | 37% |
| O–F | 2.988 | 1 | 0.0134 | 0.0224 | 0.0390 | 0.0566 | 0.0836 | 0.1109 | 6% |
| O–F | 2.992 | 1 | 0.0120 | 0.0192 | 0.0330 | 0.0478 | 0.0706 | 0.0936 | 10% |
| O–F | 2.993 | 1 | 0.0136 | 0.0225 | 0.0392 | 0.0569 | 0.0842 | 0.1116 | 13% |
| O–F | 3.019 | 1 | 0.0076 | 0.0093 | 0.0137 | 0.0189 | 0.0271 | 0.0356 | 34% |
| O–F | 3.032 | 1 | 0.0146 | 0.0252 | 0.0446 | 0.0651 | 0.0964 | 0.1279 | 15% |
| O–F | 3.046 | 1 | 0.0093 | 0.0127 | 0.0201 | 0.0284 | 0.0414 | 0.0547 | 27% |
| O–F | 3.059 | 1 | 0.0079 | 0.0100 | 0.0150 | 0.0208 | 0.0301 | 0.0395 | 38% |
| O–F | 3.071 | 1 | 0.0142 | 0.0238 | 0.0419 | 0.0611 | 0.0904 | 0.1200 | 14% |
| O–F | 3.083 | 1 | 0.0072 | 0.0085 | 0.0119 | 0.0162 | 0.0231 | 0.0302 | 33% |
| O–F | 3.102 | 1 | 0.0233 | 0.0588 | 0.1115 | 0.1654 | 0.2469 | 0.3286 | 10% |
| O–F | 3.122 | 1 | 0.0085 | 0.0104 | 0.0155 | 0.0214 | 0.0309 | 0.0406 | 35% |
| O–F | 3.168 | 1 | 0.0089 | 0.0119 | 0.0186 | 0.0262 | 0.0381 | 0.0502 | 27% |
| O–F | 3.187 | 1 | 0.0078 | 0.0098 | 0.0147 | 0.0204 | 0.0294 | 0.0386 | 35% |
| O–F | 3.193 | 1 | 0.0090 | 0.0114 | 0.0173 | 0.0242 | 0.0351 | 0.0463 | 23% |
| O–F | 3.277 | 1 | 0.0074 | 0.0090 | 0.0131 | 0.0179 | 0.0256 | 0.0336 | 33% |
| O–F | 3.312 | 1 | 0.0096 | 0.0135 | 0.0216 | 0.0306 | 0.0447 | 0.0589 | 17% |
| O–F | 3.322 | 1 | 0.0087 | 0.0120 | 0.0188 | 0.0265 | 0.0386 | 0.0509 | 34% |
| O–F | 3.324 | 1 | 0.0094 | 0.0123 | 0.0193 | 0.0271 | 0.0394 | 0.0520 | 18% |
| O–F | 3.416 | 1 | 0.0246 | 0.0696 | 0.1338 | 0.1990 | 0.2974 | 0.3959 | −2% |
| O–F | 3.440 | 1 | 0.0108 | 0.0161 | 0.0267 | 0.0383 | 0.0562 | 0.0744 | 6% |
| O–F | 3.489 | 1 | 0.0132 | 0.0227 | 0.0401 | 0.0586 | 0.0867 | 0.1150 | 8% |
| Cd–O | 2.135 | 1 | 0.0025 | 0.0027 | 0.0032 | 0.0039 | 0.0051 | 0.0065 | 70% |
| Cd–O | 2.165 | 1 | 0.0026 | 0.0028 | 0.0033 | 0.0041 | 0.0055 | 0.0070 | 68% |
| Cd–O | 2.191 | 1 | 0.0030 | 0.0032 | 0.0040 | 0.0051 | 0.0069 | 0.0088 | 70% |
| Cd–O | 2.260 | 1 | 0.0031 | 0.0035 | 0.0045 | 0.0058 | 0.0080 | 0.0103 | 59% |
| Cd–O | 2.264 | 1 | 0.0037 | 0.0040 | 0.0050 | 0.0065 | 0.0090 | 0.0116 | 65% |
| Cd–O | 2.268 | 1 | 0.0034 | 0.0039 | 0.0051 | 0.0067 | 0.0094 | 0.0122 | 60% |
| Cd–O | 2.312 | 1 | 0.0038 | 0.0044 | 0.0059 | 0.0079 | 0.0110 | 0.0144 | 60% |
| Cd–O | 2.328 | 1 | 0.0039 | 0.0048 | 0.0068 | 0.0092 | 0.0131 | 0.0171 | 53% |
| Cd–O | 2.338 | 1 | 0.0036 | 0.0043 | 0.0060 | 0.0080 | 0.0113 | 0.0147 | 51% |
| Cd–O | 2.357 | 1 | 0.0037 | 0.0045 | 0.0064 | 0.0086 | 0.0123 | 0.0160 | 46% |
| Cd–O | 2.373 | 1 | 0.0047 | 0.0057 | 0.0083 | 0.0114 | 0.0163 | 0.0214 | 47% |
| Cd–O | 2.389 | 1 | 0.0047 | 0.0061 | 0.0093 | 0.0129 | 0.0186 | 0.0244 | 33% |
| Cd–O | 2.399 | 1 | 0.0051 | 0.0063 | 0.0093 | 0.0128 | 0.0184 | 0.0242 | 39% |
| Cd–O | 2.405 | 1 | 0.0050 | 0.0061 | 0.0089 | 0.0122 | 0.0176 | 0.0231 | 46% |
| Cd–O | 2.411 | 1 | 0.0049 | 0.0061 | 0.0090 | 0.0124 | 0.0178 | 0.0234 | 38% |
| Cd–O | 2.413 | 1 | 0.0050 | 0.0063 | 0.0094 | 0.0130 | 0.0187 | 0.0245 | 38% |
| Cd–O | 2.426 | 1 | 0.0052 | 0.0065 | 0.0097 | 0.0135 | 0.0195 | 0.0256 | 35% |
| Cd–O | 2.430 | 1 | 0.0055 | 0.0071 | 0.0109 | 0.0152 | 0.0220 | 0.0290 | 34% |
| Cd–O | 2.458 | 1 | 0.0056 | 0.0075 | 0.0116 | 0.0163 | 0.0236 | 0.0311 | 29% |
| Cd–O | 2.483 | 1 | 0.0063 | 0.0087 | 0.0140 | 0.0198 | 0.0290 | 0.0383 | 30% |
| Cd–O | 2.484 | 1 | 0.0061 | 0.0084 | 0.0134 | 0.0191 | 0.0278 | 0.0367 | 18% |
| Pb–O | 2.056 | 1 | 0.0023 | 0.0023 | 0.0025 | 0.0029 | 0.0037 | 0.0046 | 82% |
| Pb–O | 2.102 | 1 | 0.0025 | 0.0026 | 0.0029 | 0.0035 | 0.0046 | 0.0058 | 77% |
| Pb–O | 2.189 | 1 | 0.0029 | 0.0031 | 0.0038 | 0.0048 | 0.0065 | 0.0084 | 73% |
| Pb–O | 2.291 | 1 | 0.0031 | 0.0039 | 0.0053 | 0.0071 | 0.0099 | 0.0129 | 49% |
| Pb–O | 2.297 | 1 | 0.0037 | 0.0044 | 0.0062 | 0.0084 | 0.0118 | 0.0155 | 48% |
| Pb–O | 2.402 | 1 | 0.0044 | 0.0059 | 0.0091 | 0.0126 | 0.0182 | 0.0240 | 25% |
| Bi–O | 2.057 | 1 | 0.0022 | 0.0022 | 0.0024 | 0.0028 | 0.0035 | 0.0044 | 75% |
| Bi–O | 2.074 | 1 | 0.0021 | 0.0021 | 0.0023 | 0.0027 | 0.0034 | 0.0042 | 82% |
| Bi–O | 2.081 | 1 | 0.0022 | 0.0023 | 0.0026 | 0.0030 | 0.0039 | 0.0049 | 75% |
| Bi–O | 2.094 | 1 | 0.0023 | 0.0023 | 0.0025 | 0.0030 | 0.0038 | 0.0047 | 80% |
| Bi–O | 2.101 | 1 | 0.0024 | 0.0025 | 0.0028 | 0.0033 | 0.0043 | 0.0054 | 74% |
| Bi–O | 2.102 | 1 | 0.0024 | 0.0025 | 0.0028 | 0.0033 | 0.0044 | 0.0055 | 75% |
| Bi–O | 2.120 | 1 | 0.0025 | 0.0026 | 0.0029 | 0.0035 | 0.0046 | 0.0057 | 69% |
| Bi–O | 2.130 | 1 | 0.0024 | 0.0025 | 0.0029 | 0.0036 | 0.0047 | 0.0059 | 77% |
| Bi–O | 2.143 | 1 | 0.0027 | 0.0028 | 0.0032 | 0.0039 | 0.0052 | 0.0066 | 72% |
| Bi–O | 2.162 | 1 | 0.0026 | 0.0028 | 0.0033 | 0.0040 | 0.0054 | 0.0069 | 73% |
| Bi–O | 2.171 | 1 | 0.0027 | 0.0028 | 0.0033 | 0.0041 | 0.0055 | 0.0070 | 74% |
| Bi–O | 2.174 | 1 | 0.0028 | 0.0030 | 0.0037 | 0.0047 | 0.0064 | 0.0082 | 72% |
| Bi–O | 2.180 | 1 | 0.0029 | 0.0031 | 0.0039 | 0.0050 | 0.0068 | 0.0087 | 72% |
| Bi–O | 2.183 | 1 | 0.0028 | 0.0030 | 0.0037 | 0.0047 | 0.0064 | 0.0082 | 74% |
| Bi–O | 2.189 | 1 | 0.0026 | 0.0028 | 0.0034 | 0.0042 | 0.0057 | 0.0072 | 69% |
| Bi–O | 2.193 | 1 | 0.0028 | 0.0030 | 0.0036 | 0.0046 | 0.0062 | 0.0079 | 70% |
| Bi–O | 2.202 | 1 | 0.0028 | 0.0031 | 0.0039 | 0.0049 | 0.0067 | 0.0086 | 63% |
| Bi–O | 2.213 | 1 | 0.0029 | 0.0031 | 0.0038 | 0.0048 | 0.0065 | 0.0083 | 72% |
| Bi–O | 2.230 | 1 | 0.0031 | 0.0034 | 0.0042 | 0.0054 | 0.0074 | 0.0095 | 69% |
| Bi–O | 2.236 | 1 | 0.0031 | 0.0034 | 0.0042 | 0.0053 | 0.0072 | 0.0093 | 71% |
| Bi–O | 2.240 | 1 | 0.0029 | 0.0032 | 0.0041 | 0.0053 | 0.0072 | 0.0093 | 61% |
| Bi–O | 2.307 | 1 | 0.0037 | 0.0044 | 0.0061 | 0.0082 | 0.0115 | 0.0150 | 53% |
| Bi–O | 2.310 | 1 | 0.0037 | 0.0044 | 0.0061 | 0.0083 | 0.0117 | 0.0152 | 56% |
| Bi–O | 2.342 | 1 | 0.0037 | 0.0042 | 0.0056 | 0.0074 | 0.0104 | 0.0136 | 50% |
| Cd–F | 2.164 | 1 | 0.0030 | 0.0031 | 0.0038 | 0.0048 | 0.0066 | 0.0085 | 72% |
| Cd–F | 2.182 | 1 | 0.0031 | 0.0033 | 0.0041 | 0.0052 | 0.0071 | 0.0092 | 74% |
| Cd–F | 2.184 | 1 | 0.0032 | 0.0034 | 0.0043 | 0.0055 | 0.0076 | 0.0098 | 72% |
| Cd–F | 2.194 | 1 | 0.0032 | 0.0034 | 0.0043 | 0.0056 | 0.0077 | 0.0100 | 73% |
| Cd–F | 2.205 | 1 | 0.0033 | 0.0036 | 0.0046 | 0.0060 | 0.0083 | 0.0108 | 62% |
| Cd–F | 2.210 | 1 | 0.0033 | 0.0036 | 0.0045 | 0.0059 | 0.0081 | 0.0105 | 72% |
| Cd–F | 2.222 | 1 | 0.0035 | 0.0037 | 0.0048 | 0.0062 | 0.0087 | 0.0113 | 72% |
| Cd–F | 2.249 | 1 | 0.0038 | 0.0042 | 0.0055 | 0.0073 | 0.0103 | 0.0134 | 67% |
| Cd–F | 2.275 | 1 | 0.0041 | 0.0045 | 0.0062 | 0.0084 | 0.0119 | 0.0156 | 64% |
| Cd–F | 2.278 | 1 | 0.0042 | 0.0047 | 0.0065 | 0.0087 | 0.0124 | 0.0163 | 64% |
| Bi–F | 2.308 | 1 | 0.0034 | 0.0039 | 0.0054 | 0.0073 | 0.0103 | 0.0134 | 63% |
| Bi–F | 2.365 | 1 | 0.0035 | 0.0040 | 0.0056 | 0.0075 | 0.0107 | 0.0139 | 56% |
| Bi–F | 2.494 | 1 | 0.0049 | 0.0061 | 0.0093 | 0.0130 | 0.0189 | 0.0248 | 41% |
| Bi–F | 2.532 | 1 | 0.0059 | 0.0081 | 0.0132 | 0.0189 | 0.0278 | 0.0368 | 33% |
| Bi–F | 2.554 | 1 | 0.0062 | 0.0086 | 0.0141 | 0.0202 | 0.0297 | 0.0392 | 31% |
| Bi–F | 2.586 | 1 | 0.0052 | 0.0066 | 0.0102 | 0.0145 | 0.0211 | 0.0278 | 35% |
| Bi–F | 2.720 | 1 | 0.0070 | 0.0102 | 0.0173 | 0.0250 | 0.0368 | 0.0488 | 25% |

Where a shell is narrow, a measurement sees its thermal σ² and the static variance of its lengths added together. By kind, and split at any gap of over 0.2 Å, these are:

| Pair | Contacts in the primitive cell | Mean length (Å) | Static variance (Å²) | Thermal σ² at 20 K (Å²) | At 300 K | Range of lengths (Å) | Range of σ² at 300 K |
| --- | --- | --- | --- | --- | --- | --- | --- |
| O–O | 2 | 1.206 | 0.0000 | 0.0013 | 0.0013 | 1.205 to 1.206 | 0.0013 to 0.0013 |
| O–F | 41 | 3.019 | 0.0410 | 0.0104 | 0.0392 | 2.684 to 3.489 | 0.0151 to 0.1990 |
| Cd–O | 21 | 2.347 | 0.0097 | 0.0044 | 0.0107 | 2.135 to 2.484 | 0.0039 to 0.0198 |
| Pb–O | 6 | 2.223 | 0.0143 | 0.0031 | 0.0065 | 2.056 to 2.402 | 0.0029 to 0.0126 |
| Bi–O | 24 | 2.176 | 0.0056 | 0.0027 | 0.0046 | 2.057 to 2.342 | 0.0027 to 0.0083 |
| Cd–F | 10 | 2.216 | 0.0014 | 0.0035 | 0.0064 | 2.164 to 2.278 | 0.0048 to 0.0087 |
| Bi–F | 7 | 2.508 | 0.0163 | 0.0052 | 0.0152 | 2.308 to 2.720 | 0.0073 to 0.0250 |

#### Pair distribution

Every pair within 13.5 Å adds a Gaussian of variance σ² at its distance. With ρᵢⱼ(r) the pairs of two elements per Å and per atom, each counted from both of its atoms, ρ the atoms per Å³ and w an element's weight, G(r) = Σ wᵢ·wⱼ·ρᵢⱼ(r)/(⟨w⟩²·r) − 4πr·ρ. Here ρ = 1/14.699. For X-rays w is taken as the atomic number, and for neutrons it is the natural element's scattering length in pymatgen's table. At 300 K, in 1/Å²:

| r (Å) | X-rays | neutrons |
| --- | --- | --- |
| 1.20 | −0.95 | −0.15 |
| 1.30 | −1.11 | −1.08 |
| 1.40 | −1.20 | −1.20 |
| 1.50 | −1.28 | −1.28 |
| 1.60 | −1.37 | −1.37 |
| 1.70 | −1.45 | −1.45 |
| 1.80 | −1.54 | −1.54 |
| 1.90 | −1.62 | −1.61 |
| 2.00 | −1.13 | −0.79 |
| 2.10 | 0.90 | 2.38 |
| 2.20 | 1.39 | 3.07 |
| 2.30 | 0.26 | 1.41 |
| 2.40 | −0.72 | 0.02 |
| 2.50 | −1.34 | −0.66 |
| 2.60 | −1.63 | −0.41 |
| 2.70 | −1.80 | 0.11 |
| 2.80 | −1.93 | 0.22 |
| 2.90 | −2.03 | 0.02 |
| 3.00 | −2.10 | −0.20 |
| 3.10 | −2.14 | −0.38 |
| 3.20 | −2.10 | −0.61 |
| 3.30 | −1.29 | −0.76 |
| 3.40 | 2.38 | −0.22 |
| 3.50 | 4.52 | 0.14 |
| 3.60 | 4.95 | 0.28 |
| 3.70 | 4.88 | 0.39 |
| 3.80 | 3.93 | 0.40 |
| 3.90 | 3.45 | 0.60 |
| 4.00 | 2.80 | 0.68 |
| 4.10 | 2.15 | 0.61 |
| 4.20 | 1.32 | 0.62 |
| 4.30 | −0.38 | 0.34 |
| 4.40 | −1.60 | −0.11 |
| 4.50 | −2.07 | −0.31 |
| 4.60 | −2.06 | 0.01 |
| 4.70 | −1.78 | 0.52 |
| 4.80 | −1.61 | 0.51 |
| 4.90 | −1.51 | −0.07 |
| 5.00 | −1.47 | −0.70 |
| 5.10 | −1.62 | −1.07 |
| 5.20 | −1.95 | −1.17 |
| 5.30 | −1.85 | −0.91 |
| 5.40 | −0.58 | −0.18 |
| 5.50 | 0.46 | 0.37 |
| 5.60 | −0.31 | 0.28 |
| 5.70 | −1.20 | 0.17 |
| 5.80 | −1.96 | −0.07 |
| 5.90 | −2.60 | −0.43 |
| 6.00 | −2.05 | −0.50 |
| 6.10 | −0.39 | −0.33 |
| 6.20 | 1.51 | −0.09 |
| 6.30 | 2.62 | 0.05 |
| 6.40 | 2.93 | 0.19 |
| 6.50 | 2.70 | 0.35 |
| 6.60 | 2.31 | 0.44 |
| 6.70 | 2.58 | 0.68 |
| 6.80 | 2.53 | 0.89 |
| 6.90 | 1.57 | 0.77 |
| 7.00 | 0.47 | 0.39 |
| 7.10 | −0.23 | 0.08 |
| 7.20 | −0.39 | −0.14 |
| 7.30 | −0.24 | −0.30 |
| 7.40 | 0.22 | −0.15 |
| 7.50 | 0.70 | 0.14 |
| 7.60 | 0.13 | 0.07 |
| 7.70 | −0.73 | −0.21 |
| 7.80 | −1.22 | −0.32 |
| 7.90 | −1.75 | −0.28 |
| 8.00 | −1.91 | −0.18 |

#### Kinetic energies and isotopes

An atom's kinetic energy K is half of its share of every mode's energy, and its mean force constant is its mass times its mean square angular frequency. K exceeds the classical 3kT/2 by an amount that, when hot, goes as the force constant over the mass, so among one element's sites the stiffest draws the heavy isotopes most. Modes too soft to count elsewhere are given their classical energy here. For a nominal isotope one unit heavier than the element's mean mass m, whether or not it has one, ln β = (K/kT − 3/2)/(m + 1), to first order in the mass. For the first site below at 300 K that is (49.488/25.852 − 1.5)/(16.00 + 1) = 24.37×10⁻³. Between two phases at equilibrium the difference of their 1000 ln β is the vibrational part of the fractionation, per thousand. In the heaviest elements the nucleus's size matters more.

| Element | Atoms | Nearest neighbour (Å) | K at 20 K (meV) | K at 300 K | K at 600 K | Force constant (N/m) | 1000 ln β at 300 K | At 600 K |
| --- | --- | --- | --- | --- | --- | --- | --- | --- |
| O | 1 | 2.193 | 34.767 | 49.488 | 83.212 | 146 | 24.37 | 6.44 |
| O | 1 | 2.081 | 39.653 | 52.499 | 84.909 | 191 | 31.22 | 8.37 |
| O | 1 | 2.174 | 33.044 | 48.853 | 82.893 | 138 | 22.93 | 6.07 |
| O | 1 | 2.180 | 32.876 | 48.633 | 82.748 | 134 | 22.43 | 5.91 |
| O | 1 | 2.101 | 37.011 | 50.862 | 83.976 | 167 | 27.50 | 7.30 |
| O | 1 | 2.102 | 35.738 | 50.603 | 83.860 | 164 | 26.91 | 7.17 |
| O | 1 | 2.056 | 34.080 | 49.975 | 83.539 | 156 | 25.48 | 6.81 |
| O | 1 | 2.120 | 39.406 | 52.255 | 84.744 | 187 | 30.67 | 8.18 |
| O | 1 | 1.205 | 34.056 | 57.962 | 90.885 | 410 | 43.65 | 15.16 |
| O | 1 | 2.074 | 41.480 | 54.608 | 86.161 | 225 | 36.02 | 9.79 |
| O | 1 | 1.206 | 34.683 | 58.271 | 91.073 | 415 | 44.36 | 15.38 |
| O | 1 | 2.171 | 37.453 | 51.163 | 84.137 | 171 | 28.18 | 7.49 |
| O | 1 | 1.205 | 33.868 | 58.037 | 90.950 | 412 | 43.83 | 15.24 |
| O | 1 | 2.057 | 34.852 | 50.038 | 83.568 | 156 | 25.62 | 6.84 |
| O | 1 | 2.094 | 38.189 | 51.572 | 84.372 | 177 | 29.11 | 7.75 |
| O | 1 | 2.143 | 37.258 | 51.222 | 84.183 | 172 | 28.32 | 7.54 |
| O | 1 | 2.102 | 35.244 | 49.946 | 83.483 | 154 | 25.41 | 6.74 |
| O | 1 | 1.206 | 30.523 | 57.264 | 90.504 | 400 | 42.07 | 14.73 |
| F | 1 | 2.182 | 24.654 | 44.537 | 80.529 | 91 | 11.14 | 2.87 |
| F | 1 | 2.184 | 24.357 | 44.234 | 80.363 | 85 | 10.55 | 2.71 |
| F | 1 | 2.164 | 20.358 | 43.318 | 79.912 | 72 | 8.78 | 2.28 |
| F | 1 | 2.205 | 20.009 | 42.973 | 79.724 | 66 | 8.11 | 2.10 |
| F | 1 | 2.194 | 23.832 | 44.173 | 80.336 | 85 | 10.44 | 2.69 |
| F | 1 | 2.210 | 23.570 | 44.057 | 80.276 | 83 | 10.21 | 2.63 |
| Cd | 1 | 2.312 | 10.899 | 39.963 | 78.156 | 107 | 0.40 | 0.10 |
| Cd | 1 | 2.164 | 12.413 | 40.440 | 78.403 | 152 | 0.57 | 0.14 |
| Cd | 1 | 2.135 | 13.060 | 40.813 | 78.600 | 188 | 0.69 | 0.18 |
| Cd | 1 | 2.165 | 11.823 | 40.279 | 78.321 | 137 | 0.51 | 0.13 |
| Cd | 1 | 2.182 | 12.819 | 40.684 | 78.530 | 175 | 0.65 | 0.17 |
| Pb | 1 | 2.056 | 11.265 | 40.429 | 78.410 | 284 | 0.31 | 0.08 |
| Bi | 1 | 2.057 | 14.840 | 41.432 | 78.933 | 462 | 0.49 | 0.13 |
| Bi | 1 | 2.130 | 10.570 | 40.134 | 78.252 | 233 | 0.25 | 0.06 |
| Bi | 1 | 2.183 | 10.419 | 40.042 | 78.203 | 216 | 0.23 | 0.06 |
| Bi | 1 | 2.074 | 10.671 | 40.221 | 78.301 | 250 | 0.27 | 0.07 |
| Bi | 1 | 2.171 | 10.936 | 40.232 | 78.302 | 249 | 0.27 | 0.07 |
| Bi | 1 | 2.094 | 10.786 | 40.241 | 78.309 | 252 | 0.27 | 0.07 |

### Limits

As a test, six supercells were drawn from the harmonic phonons' own distribution of displacements, with zero-point motion. This is the rms force that the harmonic constants miss in them, as a share of the whole, at the first of 100, 300 and 600 K where it passes 40%. The test's supercell is smaller than the phonons', and has harmonic constants of its own. A large share need not shift an element's mean frequency much.

| T (K) | All atoms of ordering F2-1 | O | F | Cd | Pb | Bi |
| --- | --- | --- | --- | --- | --- | --- |
| 100 | 68% | 75% | 27% | 27% | 21% | 23% |

| T (K) | All atoms of ordering F2-6 | O | F | Cd | Pb | Bi |
| --- | --- | --- | --- | --- | --- | --- |
| 100 | 64% | 69% | 22% | 26% | 23% | 21% |

The motion is harmonic, so the peaks are symmetric. These values have no error bar of their own. The potential has no spins, so magnetic order, its heat capacity and its coupling to the lattice are left out. In ordering F2-1 68% of the rms force at 100 K isn't harmonic, so its values at that temperature and above are rough. In ordering F2-6 64% of the rms force at 100 K isn't harmonic, so its values at that temperature and above are rough. No separate long-range electric term is added to the phonons, so the splitting of longitudinal from transverse optical modes is missing at Γ and rough near it. Neutrons are strongly absorbed by natural Cd, and that absorption is left out.

## Optical properties of Cd5Bi6PbO18F6 in polymorph F2

Values are for ordering F2-1 (P1) alone. It stands for 93% of this polymorph's weight at 300 K, which includes any orderings that have no DFT of their own.

#### Set-up

The cell has 36 atoms, and these vectors in Å, which fix the axes x, y and z and all fractional coordinates: a₁ = (5.5633, -0.0135, -0.0019); a₂ = (-0.3990, 7.6235, -0.0277); a₃ = (-2.3164, -0.7536, 12.6610). The ground state is that of r²SCAN+rVV10 in VASP, at 600 eV on a 3×3×2 mesh, with 328 valence electrons. No Hubbard U is added. The spins are in the lowest collinear order that was found for a cell of 36 atoms, with opposed sublattices.

```
       N       E                     dE             d eps       ncg     rms          rms(c)
DAV:   1     0.745155786576E+04    0.74516E+04   -0.16181E+05  9780   0.291E+03
DAV:   2     0.145757829020E+04   -0.59940E+04   -0.57232E+04  9104   0.115E+03
DAV:   3    -0.348392731029E+03   -0.18060E+04   -0.16997E+04 10872   0.634E+02
DAV:   4    -0.762407717541E+03   -0.41401E+03   -0.39563E+03 14126   0.331E+02
DAV:   5    -0.797283723794E+03   -0.34876E+02   -0.33873E+02 14464   0.115E+02
DAV:   6    -0.799234350490E+03   -0.19506E+01   -0.19197E+01 14592   0.235E+01    0.467E+01
DAV:   7    -0.678249164571E+03    0.12099E+03   -0.26851E+01 11360   0.706E+01    0.396E+01
DAV:   8    -0.671478613126E+03    0.67706E+01   -0.79607E+01 14968   0.514E+01    0.312E+01
DAV:   9    -0.672190418794E+03   -0.71181E+00   -0.10988E+01 12024   0.215E+01    0.221E+01
DAV:  10    -0.673609539056E+03   -0.14191E+01   -0.55177E+00 13808   0.181E+01    0.129E+01
DAV:  11    -0.672566078038E+03    0.10435E+01   -0.23610E+00 13504   0.150E+01    0.358E+00
DAV:  12    -0.672490519480E+03    0.75559E-01   -0.13805E+00 14864   0.701E+00    0.103E+00
DAV:  13    -0.672490277294E+03    0.24219E-03   -0.10888E-01 12864   0.183E+00    0.830E-01
DAV:  14    -0.672489868189E+03    0.40911E-03   -0.11547E-02 12936   0.756E-01    0.279E-01
DAV:  15    -0.672491589670E+03   -0.17215E-02   -0.63240E-03 14128   0.515E-01    0.204E-01
DAV:  16    -0.672491606028E+03   -0.16358E-04   -0.24185E-03 13112   0.376E-01    0.117E-01
DAV:  17    -0.672491721503E+03   -0.11548E-03   -0.46896E-04 12512   0.175E-01    0.544E-02
DAV:  18    -0.672491721594E+03   -0.90266E-07   -0.14315E-04 12704   0.792E-02    0.331E-02
DAV:  19    -0.672491709954E+03    0.11639E-04   -0.78715E-05 10088   0.102E-01    0.272E-02
DAV:  20    -0.672491705404E+03    0.45503E-05   -0.18916E-05  5864   0.414E-02
   1 F= -.67249171E+03 E0= -.67249171E+03  d E =-.662834E-11  mag=    -0.0000
```

Its density was then held while many empty bands were found on other meshes. ε₂ is the sum of the squared dipoles of all the vertical transitions at each energy, broadened by Gaussians of 0.1 eV, since tetrahedra need too much memory in so large a cell. This treats electrons and holes as independent, so it has no excitons, no local fields and no transitions that need a phonon. These are the optical run's main settings.

```
ENCUT = 600
NBANDS = 324
ISMEAR = 0
SIGMA = 0.1
ISPIN = 2
METAGGA = R2SCAN
LUSE_VDW = True
BPARAM = 11.95
CPARAM = 0.0093
ICHARG = 11
LOPTICS = True
OMEGAMAX = 120
NEDOS = 12001
CSHIFT = 1e-06
```

#### Convergence

On the 3×2×1 mesh VASP's real part begins with the static tensor:

```
  frequency dependent      REAL DIELECTRIC FUNCTION (independent particle, no local field effects) density-density
     E(ev)        X           Y           Z
    0.000000    4.652064    4.602417    4.573755
```

On the 4×3×2 mesh VASP's real part begins with the static tensor:

```
  frequency dependent      REAL DIELECTRIC FUNCTION (independent particle, no local field effects) density-density
     E(ev)        X           Y           Z
    0.000000    4.667226    4.587760    4.581822
```

| Mesh | Distinct points | Bands | Complete to (eV) | Least direct gap (eV) | ε₁(0) along x | Along y | Along z | Mean |
| --- | --- | --- | --- | --- | --- | --- | --- | --- |
| 3×2×1 | 4 | 328 | 25.57 | 1.263 | 4.651 | 4.602 | 4.573 | 4.608 |
| 4×3×2 | 14 | 336 | 26.19 | 1.288 | 4.666 | 4.587 | 4.581 | 4.611 |

A run is complete up to its top band's lowest level, measured from the valence top. VASP rounds the number of bands up to suit its processors, so two meshes can have unlike numbers. The finer mesh is the one used from here on. As a check, the static limit was also summed directly from the dipoles at the mesh's points, as ε = 1 + (8π e²/V) Σ w r²/ΔE, where r² is the squared dipole as a mean over x, y and z, with e² = 14.400 eV Å, V = 536.76 Å³ and w each point's weight with its spins. That gives 4.611, against 4.612 from VASP. Up to 23 eV, where both runs are complete, this sum is 4.476 on the coarser mesh and 4.469 on the finer. The table shows how this sum and the oscillator strengths build up with the transitions' energy.

| Up to (eV) | ε₁(0) so far | Electrons' worth of strength |
| --- | --- | --- |
| 2 | 1.123 | 0.15 |
| 3 | 1.472 | 1.08 |
| 4 | 1.752 | 2.37 |
| 5 | 2.048 | 4.77 |
| 6 | 2.528 | 10.45 |
| 7 | 2.983 | 17.90 |
| 8 | 3.310 | 25.08 |
| 9 | 3.535 | 31.35 |
| 10 | 3.690 | 36.78 |
| 12 | 3.924 | 47.69 |
| 14 | 4.088 | 58.43 |
| 16 | 4.228 | 70.73 |
| 18 | 4.331 | 82.25 |
| 20 | 4.406 | 92.63 |
| 22 | 4.452 | 100.50 |
| 24 | 4.485 | 107.35 |
| 26 | 4.512 | 113.98 |
| 28 | 4.538 | 121.36 |
| 30 | 4.557 | 127.31 |
| all | 4.611 | 160.85 |

A complete set of bands would give about the cell's 328 electrons, so 167 are missing, all in transitions above 26.19 eV. One electron's strength at the energy ΔE adds (4π e² ħ²/mV)/ΔE² = 2.57 eV²/ΔE² to the static permittivity. So the permittivity here is too low, by at most 167 × 2.57/26.19² = 0.63, and by less as far as those transitions lie higher.

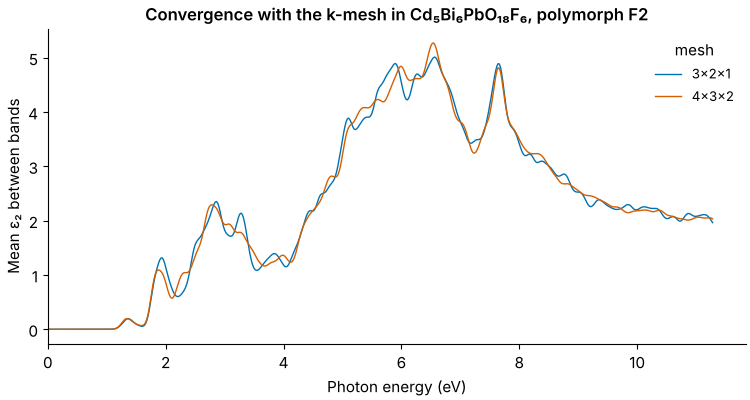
The mean ε₂ of transitions between bands on each k-mesh, as calculated, with no shift and no further smoothing.

#### The gap

The band edges were sought on the finer mesh and in a further run at the held density, at Γ and at the band edges' own points. These are VASP's levels in eV round the gap, where the edges and the least direct gap lie.

```
 spin component 2
 k-point     2 :       0.5000    0.3333    0.0000
  band No.  band energies     occupation
    163       1.8600      1.00000
    164       2.3816      1.00000
    165       3.6895      0.00000
    166       3.7279      0.00000
 spin component 2
 k-point     3 :       0.0000    0.0000    0.5000
  band No.  band energies     occupation
    163       1.8779      1.00000
    164       2.2520      1.00000
    165       3.5925      0.00000
    166       3.6691      0.00000
 spin component 2
 k-point     1 :      -0.2500    0.3333    0.5000
  band No.  band energies     occupation
    163       1.8453      1.00000
    164       2.3554      1.00000
    165       3.6437      0.00000
    166       3.7232      0.00000
```

So r²SCAN+rVV10 has the valence top at (0.5, 0.333, 0), spin 2 and the conduction bottom at (0, 0, 0.5), spin 2, and its gap is 3.5925 − 2.3816 = 1.211 eV. The least direct gap is 1.288 eV, at (-0.25, 0.333, 0.5), spin 2.

A semilocal functional tends to make gaps too narrow, so the levels were calculated again in the hybrid HSE06. A gap needs fewer k-points than a spectrum does. It was run at 500 eV on a 3×2×1 mesh, with the band edges' own points added at no weight where the mesh lacks them. r²SCAN was run first with the same settings and no rVV10, to give the starting orbitals and a gap to compare with.

```
 spin component 1
 k-point     1 :       0.0000    0.0000    0.0000
  band No.  band energies     occupation
    163       1.9077      1.00000
    164       2.2724      1.00000
    165       3.7682      0.00000
    166       3.9005      0.00000
 k-point     2 :       0.3333    0.0000    0.0000
  band No.  band energies     occupation
    163       1.8816      1.00000
    164       2.3323      1.00000
    165       3.8090      0.00000
    166       3.9043      0.00000
 k-point     3 :       0.0000    0.5000    0.0000
  band No.  band energies     occupation
    163       1.8364      1.00000
    164       2.3614      1.00000
    165       3.7560      0.00000
    166       3.9019      0.00000
 k-point     4 :       0.3333    0.5000    0.0000
  band No.  band energies     occupation
    163       1.8689      1.00000
    164       2.3930      1.00000
    165       3.8122      0.00000
    166       3.8932      0.00000
 k-point     5 :       0.5000    0.3333    0.0000
  band No.  band energies     occupation
    163       1.8820      1.00000
    164       2.4011      1.00000
    165       3.8412      0.00000
    166       3.8859      0.00000
 k-point     6 :       0.0000    0.0000    0.5000
  band No.  band energies     occupation
    163       1.8875      1.00000
    164       2.2768      1.00000
    165       3.7694      0.00000
    166       3.8963      0.00000
 spin component 2
 k-point     1 :       0.0000    0.0000    0.0000
  band No.  band energies     occupation
    163       1.9185      1.00000
    164       2.2730      1.00000
    165       3.6069      0.00000
    166       3.6843      0.00000
 k-point     2 :       0.3333    0.0000    0.0000
  band No.  band energies     occupation
    163       1.8982      1.00000
    164       2.3317      1.00000
    165       3.6537      0.00000
    166       3.7130      0.00000
 k-point     3 :       0.0000    0.5000    0.0000
  band No.  band energies     occupation
    163       1.8334      1.00000
    164       2.3640      1.00000
    165       3.6109      0.00000
    166       3.7155      0.00000
 k-point     4 :       0.3333    0.5000    0.0000
  band No.  band energies     occupation
    163       1.8602      1.00000
    164       2.3953      1.00000
    165       3.6733      0.00000
    166       3.7328      0.00000
 k-point     5 :       0.5000    0.3333    0.0000
  band No.  band energies     occupation
    163       1.8795      1.00000
    164       2.4028      1.00000
    165       3.6918      0.00000
    166       3.7311      0.00000
 k-point     6 :       0.0000    0.0000    0.5000
  band No.  band energies     occupation
    163       1.8975      1.00000
    164       2.2740      1.00000
    165       3.5992      0.00000
    166       3.6752      0.00000
```

Its gap is 3.5992 − 2.4028 = 1.196 eV, and its least direct gap among these few points 1.247 eV. The hybrid then took these settings and cycles.

```
ENCUT = 500
NBANDS = 176
ISPIN = 2
GGA = PE
LHFCALC = True
HFSCREEN = 0.20787
PRECFOCK = Fast
```

```
       N       E                     dE             d eps       ncg     rms          rms(c)
DAV:   1    -0.226369865927E+03   -0.22637E+03   -0.57544E+00  6088   0.221E+01    0.238E+00
DAV:   2    -0.226452019115E+03   -0.82153E-01   -0.81458E-01  7024   0.575E+00    0.243E+00
DAV:   3    -0.226435797069E+03    0.16222E-01   -0.73416E-02  6528   0.272E+00    0.169E+00
DAV:   4    -0.226427746134E+03    0.80509E-02   -0.24046E-02  6664   0.166E+00    0.127E+00
DAV:   5    -0.226424451740E+03    0.32944E-02   -0.63132E-03  4312   0.869E-01    0.929E-01
DAV:   6    -0.226422966156E+03    0.14856E-02   -0.29785E-03  3976   0.502E-01    0.691E-01
DAV:   7    -0.226422341308E+03    0.62485E-03   -0.16910E-03  3416   0.335E-01    0.515E-01
DAV:   8    -0.226422040213E+03    0.30110E-03   -0.74944E-04  2768   0.237E-01
   1 F= -.22642204E+03 E0= -.22642204E+03  d E =-.156892E-23  mag=     0.0000
```

These are its levels at every point that was run.

```
 spin component 1
 k-point     1 :       0.0000    0.0000    0.0000
  band No.  band energies     occupation
    163       1.2933      1.00000
    164       1.7525      1.00000
    165       4.3107      0.00000
    166       4.4241      0.00000
 k-point     2 :       0.3333    0.0000    0.0000
  band No.  band energies     occupation
    163       1.2629      1.00000
    164       1.8100      1.00000
    165       4.4517      0.00000
    166       4.5723      0.00000
 k-point     3 :       0.0000    0.5000    0.0000
  band No.  band energies     occupation
    163       1.2370      1.00000
    164       1.8416      1.00000
    165       4.3201      0.00000
    166       4.4826      0.00000
 k-point     4 :       0.3333    0.5000    0.0000
  band No.  band energies     occupation
    163       1.2677      1.00000
    164       1.8782      1.00000
    165       4.4617      0.00000
    166       4.6001      0.00000
 k-point     5 :       0.5000    0.3333    0.0000
  band No.  band energies     occupation
    163       1.2859      1.00000
    164       1.8827      1.00000
    165       4.5233      0.00000
    166       4.5881      0.00000
 k-point     6 :       0.0000    0.0000    0.5000
  band No.  band energies     occupation
    163       1.2823      1.00000
    164       1.7559      1.00000
    165       4.2918      0.00000
    166       4.4284      0.00000
 spin component 2
 k-point     1 :       0.0000    0.0000    0.0000
  band No.  band energies     occupation
    163       1.3035      1.00000
    164       1.7536      1.00000
    165       4.2761      0.00000
    166       4.2949      0.00000
 k-point     2 :       0.3333    0.0000    0.0000
  band No.  band energies     occupation
    163       1.2833      1.00000
    164       1.8099      1.00000
    165       4.3424      0.00000
    166       4.4196      0.00000
 k-point     3 :       0.0000    0.5000    0.0000
  band No.  band energies     occupation
    163       1.2352      1.00000
    164       1.8444      1.00000
    165       4.2611      0.00000
    166       4.3587      0.00000
 k-point     4 :       0.3333    0.5000    0.0000
  band No.  band energies     occupation
    163       1.2555      1.00000
    164       1.8803      1.00000
    165       4.3690      0.00000
    166       4.4384      0.00000
 k-point     5 :       0.5000    0.3333    0.0000
  band No.  band energies     occupation
    163       1.2788      1.00000
    164       1.8842      1.00000
    165       4.3998      0.00000
    166       4.4400      0.00000
 k-point     6 :       0.0000    0.0000    0.5000
  band No.  band energies     occupation
    163       1.2921      1.00000
    164       1.7543      1.00000
    165       4.1875      0.00000
    166       4.3144      0.00000
```

The valence top lies at (0.5, 0.333, 0) in spin 2 and the conduction bottom at (0, 0, 0.5) in spin 2, so the gap is 4.1875 − 1.8842 = 2.303 eV. Among these points the least direct gap is 2.417 eV, at (0, 0.5, 0). At the same settings the hybrid thus changes the gap by +1.107 eV. Those settings, with no rVV10, a lower cutoff and fewer points, take the gap from r²SCAN+rVV10's 1.211 to 1.196 eV, which no error bar here covers. Against the gap of the spectrum's own bands, HSE06's lies 2.3033 − 1.2109 = 1.0924 eV higher. Moving all their empty levels up by that puts their least direct gap at 1.288 + 1.092 = 2.38 eV.

These are the gaps within each spin, from the levels of those two runs.

| Spin | r²SCAN (eV) | HSE06 (eV) | Change |
| --- | --- | --- | --- |
| 1 | 1.355 | 2.410 | +1.055 |
| 2 | 1.196 | 2.303 | +1.107 |

For an error bar both were run again on a 2×2×1 mesh. First r²SCAN, then HSE06:

```
 spin component 2
 k-point     4 :       0.5000    0.5000    0.0000
  band No.  band energies     occupation
    163       1.8744      1.00000
    164       2.4150      1.00000
    165       3.6942      0.00000
    166       3.7366      0.00000
 spin component 2
 k-point     6 :       0.0000    0.0000    0.5000
  band No.  band energies     occupation
    163       1.8975      1.00000
    164       2.2729      1.00000
    165       3.5985      0.00000
    166       3.6744      0.00000
```

```
 spin component 2
 k-point     4 :       0.5000    0.5000    0.0000
  band No.  band energies     occupation
    163       1.2760      1.00000
    164       1.8963      1.00000
    165       4.4046      0.00000
    166       4.4464      0.00000
 spin component 2
 k-point     6 :       0.0000    0.0000    0.5000
  band No.  band energies     occupation
    163       1.2912      1.00000
    164       1.7523      1.00000
    165       4.1897      0.00000
    166       4.3152      0.00000
```

Here the gaps are 3.5985 − 2.4150 = 1.183 eV and 4.1897 − 1.8963 = 2.293 eV, so the hybrid's change is +1.110 eV. HSE06's gaps on the two meshes differ by |2.3033 − 2.2934| = 0.0099 eV.

Spin–orbit coupling was left out, since no p, d or f shell of arsenic or a heavier element makes up 5% of either band edge.

#### Which transitions are allowed

A transition's oscillator strength along an axis is f = ΔE |r|² / (ħ²/2m), with r the dipole between its two states, read from VASP's file WAVEDER. It is added up over degenerate levels, for one spin. ħ²/2m is 3.810 eV Å². Here and below, physical constants are CODATA's. V1 is the highest filled band and C1 the lowest empty one. Here a transition counts as allowed if f reaches 0.05 along some axis, as forbidden if it stays under 0.001, and as weak in between. These are the lowest at the points of the further run, among those from at most the 11 highest filled bands to at most the 7 lowest empty ones, with r²SCAN+rVV10's own energies.

At (-0.25, 0.333, 0.5):

| ΔE (eV) | Spin | From | To | r² along x, y, z (Å²) | f along x | f along y | f along z | Kind |
| --- | --- | --- | --- | --- | --- | --- | --- | --- |
| 1.288 | 2 | V1 (O p 70% and Bi s 21%) | C1 (O p 94%) | 0.0276, 0.0621, 0.0092 | 0.0093 | 0.0210 | 0.0031 | weak |
| 1.368 | 2 | V1 (O p 70% and Bi s 21%) | C2 (O p 95%) | 0.0033, 0.0124, 0.0018 | 0.0012 | 0.0045 | 0.0006 | weak |
| 1.447 | 1 | V1 (O p 70% and Bi s 21%) | C1 (O p 93%) | 0.0027, 0.0026, 0.0006 | 0.0010 | 0.0010 | 0.0002 | weak |
| 1.538 | 1 | V1 (O p 70% and Bi s 21%) | C2 (O p 94%) | 0.0192, 0.0057, 0.0103 | 0.0078 | 0.0023 | 0.0042 | weak |
| 1.798 | 2 | V2 (O p 65% and F p 11%) | C1 (O p 94%) | 0.0074, 0.0196, 0.0193 | 0.0035 | 0.0092 | 0.0091 | weak |
| 1.827 | 1 | V1 (O p 70% and Bi s 21%) | C3 (O p 55% and Bi s 28%) | 0.1455, 0.2441, 0.0452 | 0.0698 | 0.1171 | 0.0217 | allowed |
| 1.828 | 2 | V1 (O p 70% and Bi s 21%) | C3 (O p 56% and Bi s 27%) | 0.1456, 0.2353, 0.0429 | 0.0698 | 0.1129 | 0.0206 | allowed |
| 1.878 | 2 | V2 (O p 65% and F p 11%) | C2 (O p 95%) | 0.0071, 0.0012, 0.0110 | 0.0035 | 0.0006 | 0.0054 | weak |
| 1.909 | 2 | V3 (O p 67%) | C1 (O p 94%) | 0.0037, 0.0004, 0.0204 | 0.0019 | 0.0002 | 0.0102 | weak |
| 1.951 | 1 | V2 (O p 63% and F p 12%) | C1 (O p 93%) | 0.0149, 0.0038, 0.0199 | 0.0077 | 0.0019 | 0.0102 | weak |
| 1.988 | 2 | V3 (O p 67%) | C2 (O p 95%) | 0.0115, 0.0245, 0.0050 | 0.0060 | 0.0128 | 0.0026 | weak |
| 2.025 | 2 | V4 (O p 67%) | C1 (O p 94%) | 0.0578, 0.0006, 0.0087 | 0.0307 | 0.0003 | 0.0046 | weak |

At (0.5, 0.333, 0):

| ΔE (eV) | Spin | From | To | r² along x, y, z (Å²) | f along x | f along y | f along z | Kind |
| --- | --- | --- | --- | --- | --- | --- | --- | --- |
| 1.308 | 2 | V1 (O p 71% and Bi s 21%) | C1 (O p 95%) | 0.0159, 0.0021, 0.0027 | 0.0055 | 0.0007 | 0.0009 | weak |
| 1.346 | 2 | V1 (O p 71% and Bi s 21%) | C2 (O p 95%) | 0.0138, 0.0132, 0.0047 | 0.0049 | 0.0047 | 0.0016 | weak |
| 1.460 | 1 | V1 (O p 71% and Bi s 21%) | C1 (O p 94%) | 0.0111, 0.0001, 0.0006 | 0.0043 | 0.0001 | 0.0002 | weak |
| 1.502 | 1 | V1 (O p 71% and Bi s 21%) | C2 (O p 95%) | 0.0125, 0.0026, 0.0035 | 0.0049 | 0.0010 | 0.0014 | weak |
| 1.829 | 2 | V2 (O p 63%, F p 11% and Bi s 10%) | C1 (O p 95%) | 0.0003, 0.0260, 0.0171 | 0.0001 | 0.0125 | 0.0082 | weak |
| 1.868 | 2 | V2 (O p 63%, F p 11% and Bi s 10%) | C2 (O p 95%) | 0.0157, 0.0050, 0.0080 | 0.0077 | 0.0025 | 0.0039 | weak |
| 1.977 | 1 | V2 (O p 62%, F p 12% and Bi s 10%) | C1 (O p 94%) | 0.0189, 0.0119, 0.0012 | 0.0098 | 0.0062 | 0.0006 | weak |
| 1.980 | 1 | V1 (O p 71% and Bi s 21%) | C3 (O p 57% and Bi s 31%) | 0.1050, 0.0649, 0.0056 | 0.0546 | 0.0337 | 0.0029 | allowed |
| 1.980 | 2 | V1 (O p 71% and Bi s 21%) | C3 (O p 58% and Bi s 31%) | 0.1115, 0.0669, 0.0061 | 0.0579 | 0.0348 | 0.0032 | allowed |
| 1.985 | 2 | V3 (O p 63%, F p 11% and Bi s 11%) | C1 (O p 95%) | 0.0000, 0.0039, 0.0003 | 0.0000 | 0.0020 | 0.0002 | weak |
| 2.019 | 1 | V2 (O p 62%, F p 12% and Bi s 10%) | C2 (O p 95%) | 0.0153, 0.0493, 0.0128 | 0.0081 | 0.0261 | 0.0068 | weak |
| 2.023 | 2 | V3 (O p 63%, F p 11% and Bi s 11%) | C2 (O p 95%) | 0.0092, 0.0172, 0.0068 | 0.0049 | 0.0091 | 0.0036 | weak |

At (0, 0, 0.5):

| ΔE (eV) | Spin | From | To | r² along x, y, z (Å²) | f along x | f along y | f along z | Kind |
| --- | --- | --- | --- | --- | --- | --- | --- | --- |
| 1.341 | 2 | V1 (O p 65% and Bi s 20%) | C1 (O p 93%) | 0.0913, 0.0020, 0.0032 | 0.0321 | 0.0007 | 0.0011 | weak |
| 1.417 | 2 | V1 (O p 65% and Bi s 20%) | C2 (O p 93%) | 0.0215, 0.0269, 0.0162 | 0.0080 | 0.0100 | 0.0060 | weak |
| 1.511 | 1 | V1 (O p 65% and Bi s 20%) | C1 (O p 93%) | 0.0006, 0.0017, 0.0091 | 0.0002 | 0.0007 | 0.0036 | weak |
| 1.636 | 1 | V1 (O p 65% and Bi s 20%) | C2 (O p 92%) | 0.0002, 0.0121, 0.0644 | 0.0001 | 0.0052 | 0.0276 | weak |
| 1.715 | 2 | V2 (O p 66%) | C1 (O p 93%) | 0.0072, 0.0021, 0.0138 | 0.0032 | 0.0010 | 0.0062 | weak |
| 1.791 | 2 | V2 (O p 66%) | C2 (O p 93%) | 0.0038, 0.0174, 0.0069 | 0.0018 | 0.0082 | 0.0032 | weak |
| 1.806 | 1 | V1 (O p 65% and Bi s 20%) | C3 (O p 55% and Bi s 23%) | 0.0044, 0.0338, 0.1520 | 0.0021 | 0.0160 | 0.0721 | allowed |
| 1.820 | 2 | V3 (O p 62%, Bi s 12% and F p 11%) | C1 (O p 93%) | 0.0479, 0.0006, 0.0078 | 0.0229 | 0.0003 | 0.0037 | weak |
| 1.827 | 2 | V1 (O p 65% and Bi s 20%) | C3 (O p 56% and Bi s 24%) | 0.0036, 0.0299, 0.1852 | 0.0017 | 0.0143 | 0.0888 | allowed |
| 1.858 | 2 | V4 (O p 77%) | C1 (O p 93%) | 0.0026, 0.0100, 0.0205 | 0.0013 | 0.0049 | 0.0100 | weak |
| 1.897 | 2 | V3 (O p 62%, Bi s 12% and F p 11%) | C2 (O p 93%) | 0.0026, 0.0395, 0.0000 | 0.0013 | 0.0197 | 0.0000 | weak |
| 1.898 | 1 | V2 (O p 66%) | C1 (O p 93%) | 0.0306, 0.0009, 0.0400 | 0.0152 | 0.0004 | 0.0199 | weak |

At Γ:

| ΔE (eV) | Spin | From | To | r² along x, y, z (Å²) | f along x | f along y | f along z | Kind |
| --- | --- | --- | --- | --- | --- | --- | --- | --- |
| 1.350 | 2 | V1 (O p 65% and Bi s 20%) | C1 (O p 94%) | 0.1150, 0.0002, 0.0524 | 0.0408 | 0.0001 | 0.0186 | weak |
| 1.428 | 2 | V1 (O p 65% and Bi s 20%) | C2 (O p 94%) | 0.0167, 0.0353, 0.0003 | 0.0062 | 0.0132 | 0.0001 | weak |
| 1.515 | 1 | V1 (O p 65% and Bi s 20%) | C1 (O p 93%) | 0.0051, 0.0002, 0.0027 | 0.0020 | 0.0001 | 0.0011 | weak |
| 1.645 | 1 | V1 (O p 65% and Bi s 20%) | C2 (O p 94%) | 0.0010, 0.0039, 0.0144 | 0.0004 | 0.0017 | 0.0062 | weak |
| 1.702 | 2 | V2 (O p 67%) | C1 (O p 94%) | 0.0011, 0.0003, 0.0035 | 0.0005 | 0.0001 | 0.0016 | weak |
| 1.780 | 2 | V2 (O p 67%) | C2 (O p 94%) | 0.0001, 0.0463, 0.0183 | 0.0000 | 0.0216 | 0.0085 | weak |
| 1.814 | 2 | V1 (O p 65% and Bi s 20%) | C3 (O p 54% and Bi s 25%) | 0.0025, 0.0371, 0.2697 | 0.0012 | 0.0177 | 0.1284 | allowed |
| 1.815 | 1 | V1 (O p 65% and Bi s 20%) | C3 (O p 54% and Bi s 24%) | 0.0014, 0.0487, 0.2327 | 0.0007 | 0.0232 | 0.1109 | allowed |
| 1.826 | 2 | V3 (O p 66% and Bi s 11%) | C1 (O p 94%) | 0.0647, 0.0000, 0.0035 | 0.0310 | 0.0000 | 0.0017 | weak |
| 1.870 | 2 | V4 (O p 71%) | C1 (O p 94%) | 0.0012, 0.0182, 0.0003 | 0.0006 | 0.0089 | 0.0001 | weak |
| 1.876 | 1 | V2 (O p 67%) | C1 (O p 93%) | 0.0206, 0.0030, 0.0649 | 0.0101 | 0.0015 | 0.0319 | weak |
| 1.904 | 2 | V3 (O p 66% and Bi s 11%) | C2 (O p 94%) | 0.0003, 0.0272, 0.0004 | 0.0002 | 0.0136 | 0.0002 | weak |

The lowest transition, at (-0.25, 0.333, 0.5), goes from O p 70% and Bi s 21% to O p 94%. It is weak, with f = 0.021 along y. The lowest allowed one at the points listed lies 0.518 eV higher, at (0, 0, 0.5).

#### The spectrum

These are rows of VASP's imaginary part, every 0.1 eV and then every 0.5, on the 4×3×2 mesh, from just under the gap, before any shift.

```
  frequency dependent IMAGINARY DIELECTRIC FUNCTION (independent particle, no local field effects) density-density
     E(ev)      X         Y         Z
    1.000000    0.000018    0.000023    0.000005
    1.100000    0.002575    0.002995    0.000800
    1.200000    0.060241    0.056074    0.020200
    1.300000    0.251743    0.172584    0.102142
    1.400000    0.230262    0.138145    0.153848
    1.500000    0.092598    0.071589    0.128503
    1.600000    0.040052    0.072733    0.095148
    1.700000    0.151648    0.395887    0.257820
    1.800000    0.721100    1.253734    0.773196
    1.900000    1.273436    1.174171    0.770241
    2.000000    1.152977    0.860719    0.567493
    2.100000    0.541861    0.635163    0.568304
    2.200000    0.474585    1.045169    0.869156
    2.300000    0.625343    1.315568    1.157955
    2.400000    0.728980    1.251812    1.254144
    2.500000    0.848887    1.203880    2.022027
    2.600000    1.067332    1.533359    2.249268
    2.700000    1.663320    2.311589    2.387840
    2.800000    2.203416    2.214390    2.463753
    2.900000    2.311299    2.108573    1.976510
    3.000000    2.154724    2.262245    1.347198
    3.100000    2.276948    2.389709    1.136545
    3.200000    2.225494    1.994558    1.168112
    3.300000    2.445334    1.650611    1.198491
    3.400000    2.302055    1.416628    0.979783
    3.500000    1.966036    1.288089    0.943074
    3.600000    1.646195    0.989841    1.037632
    3.700000    1.420817    0.991687    1.103700
    3.800000    1.273145    1.220355    1.203746
    3.900000    1.263939    1.363637    1.261236
    4.000000    1.235772    1.635899    1.210752
    4.100000    1.164401    1.461208    1.095048
    4.200000    1.439592    1.530405    1.160776
    4.300000    1.924855    1.971833    1.485630
    4.400000    2.164225    2.048418    1.852298
    4.500000    2.155949    2.074572    2.341530
    4.600000    2.378403    2.136986    2.487403
    4.700000    3.120965    2.289676    2.323304
    4.800000    3.296671    2.651208    2.487787
    4.900000    2.868710    3.016822    2.558462
    5.000000    3.290182    3.405280    2.916935
    5.100000    4.269379    3.413952    3.434722
    5.200000    4.308528    3.197793    3.990618
    5.300000    4.362020    3.624797    4.167231
    5.400000    4.312511    3.894480    3.980521
    5.500000    4.134989    3.963646    4.204184
    5.600000    4.339522    4.046207    4.328508
    5.700000    4.407824    3.983284    4.218092
    5.800000    4.580980    4.073708    4.514938
    5.900000    4.783835    4.085664    5.087931
    6.000000    5.017890    4.257499    5.265101
    6.100000    4.842036    4.231448    4.788537
    6.200000    4.835127    4.271899    4.671170
    6.300000    4.860908    4.448411    4.563329
    6.400000    5.090023    4.732534    4.542723
    6.500000    5.695174    4.974067    4.959726
    6.600000    5.466575    4.834223    5.078710
    6.700000    4.824206    4.681096    4.585516
    6.800000    4.572783    4.539659    4.149022
    6.900000    4.118844    3.969977    3.850588
    7.000000    3.869513    3.805188    3.830101
    7.100000    3.653010    3.662109    3.550162
    7.200000    3.311393    3.334287    3.158013
    7.300000    3.258905    3.518414    3.250124
    7.400000    3.601338    3.884578    3.531810
    7.500000    3.734664    3.819981    4.391315
    7.600000    3.778174    3.953015    6.246481
    7.700000    3.733973    3.739792    6.387960
    7.800000    3.438291    3.712943    4.584918
    7.900000    3.336141    3.827493    3.919643
    8.000000    3.289114    3.584016    3.615635
    8.100000    3.278051    3.412797    3.272627
    8.200000    3.227170    3.319548    3.169442
    8.300000    3.274277    3.223639    3.200377
    8.400000    3.295464    2.998627    3.213571
    8.500000    3.120279    2.958836    2.931854
    8.600000    2.995135    2.851899    2.694935
    8.700000    2.828140    2.663667    2.607055
    8.800000    2.903814    2.620987    2.512664
    8.900000    2.944190    2.589481    2.373357
    9.000000    2.853072    2.520774    2.277708
    9.100000    2.745920    2.407552    2.275200
    9.200000    2.676444    2.327603    2.368616
    9.300000    2.609365    2.390689    2.269760
    9.400000    2.427612    2.454313    2.202696
    9.500000    2.280455    2.335457    2.284920
    9.600000    2.234051    2.217859    2.305191
    9.700000    2.283821    2.180526    2.241897
    9.800000    2.285230    2.100584    2.110782
    9.900000    2.324506    2.065602    2.088437
   10.000000    2.363509    2.119621    2.067565
   10.100000    2.314215    2.204095    2.053625
   10.200000    2.301702    2.177345    2.074826
   10.300000    2.314747    2.072804    2.137597
   10.400000    2.225561    2.064059    2.267841
   10.500000    2.068242    2.014829    2.237408
   10.600000    2.080740    2.006738    2.140858
   10.700000    2.054105    2.048127    2.018053
   10.800000    2.031829    1.980362    2.051094
   10.900000    2.037307    1.906250    2.097096
   11.000000    2.094553    1.969446    2.093934
   11.100000    2.065891    1.974439    2.125203
   11.200000    2.041862    1.901774    2.209323
   11.500000    1.839707    1.785656    1.973881
   12.000000    1.684965    1.640117    1.874372
   12.500000    1.679965    1.646448    1.652529
   13.000000    1.577305    1.641766    1.904063
   13.500000    1.379410    1.632123    1.679061
   14.000000    1.504621    1.702484    1.712933
   14.500000    1.440867    1.684833    1.669091
   15.000000    1.447044    1.540236    1.620618
   15.500000    2.384175    2.130290    1.936969
   16.000000    1.516420    1.422990    1.644559
   16.500000    1.377263    1.484066    1.496048
   17.000000    1.288309    1.321496    1.365259
   17.500000    1.267396    1.338366    1.377597
   18.000000    1.275632    1.245059    1.419459
   18.500000    1.195732    1.195437    1.419406
   19.000000    1.053762    1.058710    1.032637
   19.500000    0.991787    0.940148    0.967676
   20.000000    0.887804    0.849409    0.846373
   20.500000    0.835706    0.832232    0.764665
   21.000000    0.791285    0.791460    0.734083
   21.500000    0.699684    0.722651    0.675358
   22.000000    0.664422    0.678270    0.638289
   22.500000    0.625698    0.636265    0.576583
   23.000000    0.592292    0.600358    0.590095
   23.500000    0.586043    0.615893    0.597969
```

Every transition under 30 eV was moved up by the 1.092 eV that brings the gap to HSE06's, with its dipole kept, and ε₁ was found again. That takes the mean static permittivity from 4.61 to 4.05, with principal values from 3.99 to 4.13.

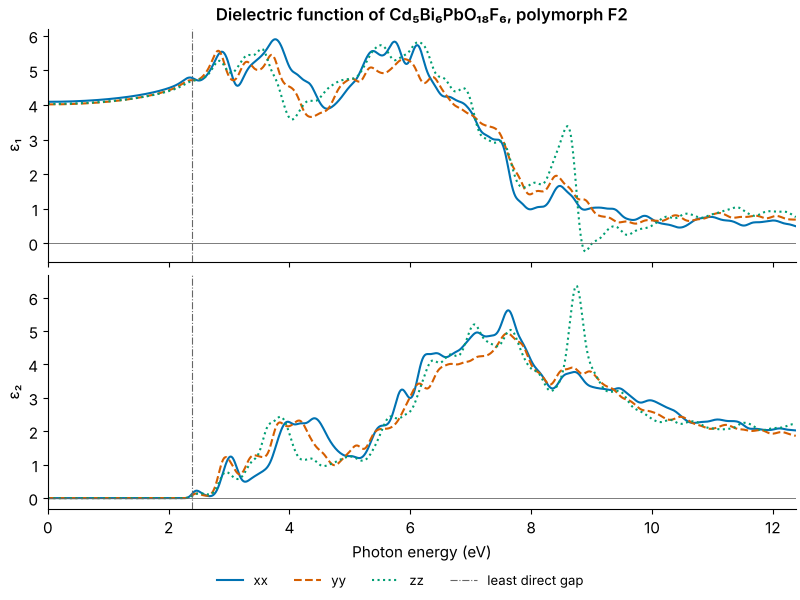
The real (top) and imaginary (bottom) diagonal parts of the dielectric tensor from independent transitions in r²SCAN+rVV10, moved up by 1.09 eV to HSE06's gap, smoothed by 0.05 eV.

The table gives the tensor that results, in the axes above, each value as a mean over 0.02 eV. The complex index is n + ik = √ε, the absorption coefficient is α = 4πk/λ, and the reflectance face on is |(√ε − 1)/(√ε + 1)|². In the table n, k and α are those of the mean of the tensor's diagonal, and R is the mean over its three principal polarisations.

| Energy (eV) | ε₁ xx | ε₁ yy | ε₁ zz | ε₁ xy | ε₁ xz | ε₁ yz | ε₂ xx | ε₂ yy | ε₂ zz | ε₂ xy | ε₂ xz | ε₂ yz | n | k | α (1/µm) | R (%) |
| --- | --- | --- | --- | --- | --- | --- | --- | --- | --- | --- | --- | --- | --- | --- | --- | --- |
| 0.0 | 4.09 | 4.02 | 4.03 | -0.03 | -0.05 | 0.01 | 0.00 | 0.00 | 0.00 | 0.00 | 0.00 | 0.00 | 2.011 | 0.000 | 0.00 | 11.3 |
| 0.5 | 4.11 | 4.04 | 4.05 | -0.03 | -0.06 | 0.01 | 0.00 | 0.00 | 0.00 | 0.00 | 0.00 | 0.00 | 2.016 | 0.000 | 0.00 | 11.3 |
| 1.0 | 4.17 | 4.10 | 4.10 | -0.03 | -0.06 | 0.01 | 0.00 | 0.00 | 0.00 | 0.00 | 0.00 | 0.00 | 2.030 | 0.000 | 0.00 | 11.6 |
| 1.4 | 4.25 | 4.18 | 4.18 | -0.04 | -0.06 | 0.01 | 0.00 | 0.00 | 0.00 | 0.00 | 0.00 | 0.00 | 2.051 | 0.000 | 0.00 | 11.9 |
| 1.5 | 4.28 | 4.21 | 4.21 | -0.04 | -0.06 | 0.01 | 0.00 | 0.00 | 0.00 | 0.00 | 0.00 | 0.00 | 2.057 | 0.000 | 0.00 | 12.0 |
| 1.6 | 4.31 | 4.24 | 4.24 | -0.05 | -0.06 | 0.01 | 0.00 | 0.00 | 0.00 | 0.00 | 0.00 | 0.00 | 2.065 | 0.000 | 0.00 | 12.1 |
| 1.7 | 4.35 | 4.28 | 4.27 | -0.05 | -0.07 | 0.02 | 0.00 | 0.00 | 0.00 | 0.00 | 0.00 | 0.00 | 2.073 | 0.000 | 0.00 | 12.2 |
| 1.8 | 4.39 | 4.32 | 4.31 | -0.05 | -0.07 | 0.02 | 0.00 | 0.00 | 0.00 | 0.00 | 0.00 | 0.00 | 2.083 | 0.000 | 0.00 | 12.3 |
| 1.9 | 4.43 | 4.37 | 4.35 | -0.06 | -0.07 | 0.02 | 0.00 | 0.00 | 0.00 | 0.00 | 0.00 | 0.00 | 2.093 | 0.000 | 0.00 | 12.5 |
| 2.0 | 4.49 | 4.42 | 4.40 | -0.07 | -0.08 | 0.02 | 0.00 | 0.00 | 0.00 | 0.00 | 0.00 | 0.00 | 2.106 | 0.000 | 0.00 | 12.7 |
| 2.1 | 4.55 | 4.49 | 4.46 | -0.08 | -0.08 | 0.02 | 0.00 | 0.00 | 0.00 | 0.00 | 0.00 | 0.00 | 2.121 | 0.000 | 0.00 | 12.9 |
| 2.2 | 4.65 | 4.58 | 4.53 | -0.10 | -0.10 | 0.03 | 0.00 | 0.00 | 0.00 | 0.00 | 0.00 | 0.00 | 2.141 | 0.000 | 0.00 | 13.2 |
| 2.3 | 4.79 | 4.70 | 4.63 | -0.14 | -0.12 | 0.03 | 0.00 | 0.00 | 0.00 | 0.00 | 0.00 | 0.00 | 2.170 | 0.000 | 0.00 | 13.6 |
| 2.4 | 4.79 | 4.72 | 4.71 | -0.09 | -0.10 | 0.03 | 0.26 | 0.17 | 0.11 | -0.10 | -0.10 | 0.02 | 2.177 | 0.041 | 1.01 | 13.8 |
| 2.5 | 4.68 | 4.72 | 4.73 | -0.06 | -0.01 | 0.01 | 0.22 | 0.13 | 0.15 | -0.05 | -0.08 | 0.02 | 2.171 | 0.038 | 0.97 | 13.6 |
| 2.6 | 4.79 | 4.88 | 4.79 | -0.12 | -0.01 | 0.01 | 0.09 | 0.07 | 0.13 | -0.02 | -0.02 | 0.00 | 2.195 | 0.021 | 0.56 | 14.0 |
| 2.7 | 5.02 | 5.18 | 4.97 | -0.21 | -0.02 | -0.01 | 0.04 | 0.08 | 0.10 | -0.03 | -0.01 | 0.00 | 2.249 | 0.016 | 0.43 | 14.8 |
| 2.8 | 5.41 | 5.65 | 5.30 | -0.40 | -0.02 | -0.05 | 0.18 | 0.46 | 0.29 | -0.20 | 0.04 | -0.08 | 2.337 | 0.067 | 1.89 | 16.1 |
| 2.9 | 5.61 | 5.36 | 5.22 | -0.20 | -0.09 | 0.09 | 0.77 | 1.29 | 0.79 | -0.63 | 0.07 | -0.23 | 2.332 | 0.203 | 5.97 | 16.4 |
| 3.0 | 5.19 | 4.76 | 4.90 | 0.21 | -0.16 | 0.30 | 1.31 | 1.16 | 0.76 | -0.57 | 0.00 | -0.11 | 2.238 | 0.241 | 7.32 | 15.2 |
| 3.1 | 4.50 | 4.67 | 4.97 | 0.44 | -0.11 | 0.34 | 1.10 | 0.83 | 0.56 | -0.38 | -0.11 | 0.06 | 2.180 | 0.191 | 6.00 | 14.2 |
| 3.2 | 4.63 | 5.05 | 5.26 | 0.44 | 0.00 | 0.36 | 0.51 | 0.63 | 0.58 | -0.07 | -0.06 | 0.20 | 2.236 | 0.128 | 4.16 | 14.7 |
| 3.3 | 5.03 | 5.32 | 5.48 | 0.31 | 0.02 | 0.23 | 0.49 | 1.08 | 0.90 | 0.02 | 0.03 | 0.46 | 2.304 | 0.178 | 5.97 | 15.9 |
| 3.4 | 5.22 | 5.05 | 5.40 | 0.24 | -0.04 | -0.08 | 0.64 | 1.32 | 1.16 | 0.01 | 0.14 | 0.41 | 2.297 | 0.226 | 7.79 | 16.0 |
| 3.5 | 5.36 | 5.00 | 5.61 | 0.27 | -0.18 | -0.15 | 0.73 | 1.25 | 1.28 | 0.02 | 0.14 | 0.26 | 2.319 | 0.234 | 8.31 | 16.2 |
| 3.6 | 5.53 | 5.15 | 5.58 | 0.25 | -0.26 | -0.13 | 0.85 | 1.19 | 2.07 | 0.12 | 0.11 | 0.07 | 2.346 | 0.292 | 10.64 | 16.9 |
| 3.7 | 5.86 | 5.57 | 4.94 | 0.19 | -0.38 | 0.18 | 1.11 | 1.61 | 2.25 | 0.17 | 0.05 | 0.09 | 2.362 | 0.350 | 13.14 | 17.4 |
| 3.8 | 5.93 | 5.11 | 4.69 | 0.04 | -0.51 | 0.14 | 1.72 | 2.34 | 2.42 | 0.12 | -0.17 | 0.53 | 2.336 | 0.462 | 17.79 | 17.7 |
| 3.9 | 5.57 | 4.60 | 4.02 | 0.19 | -0.38 | -0.30 | 2.23 | 2.19 | 2.43 | -0.09 | -0.52 | 0.62 | 2.235 | 0.511 | 20.19 | 16.8 |
| 4.0 | 5.04 | 4.54 | 3.56 | 0.46 | 0.00 | -0.63 | 2.30 | 2.13 | 1.94 | 0.13 | -0.56 | 0.36 | 2.150 | 0.495 | 20.05 | 15.6 |
| 4.1 | 4.93 | 4.40 | 3.62 | 0.40 | 0.15 | -0.62 | 2.17 | 2.28 | 1.33 | 0.49 | -0.41 | -0.09 | 2.127 | 0.453 | 18.82 | 14.7 |
| 4.2 | 4.75 | 3.95 | 3.94 | 0.01 | 0.36 | -0.32 | 2.27 | 2.35 | 1.12 | 0.71 | -0.32 | -0.23 | 2.102 | 0.455 | 19.37 | 14.6 |
| 4.3 | 4.69 | 3.65 | 4.15 | -0.35 | 0.38 | -0.21 | 2.23 | 1.95 | 1.17 | 0.51 | 0.10 | -0.19 | 2.085 | 0.428 | 18.65 | 14.2 |
| 4.4 | 4.45 | 3.65 | 4.09 | -0.42 | -0.01 | -0.08 | 2.44 | 1.63 | 1.19 | 0.24 | 0.19 | -0.19 | 2.060 | 0.425 | 18.96 | 13.7 |
| 4.5 | 4.05 | 3.78 | 4.18 | -0.37 | -0.11 | -0.04 | 2.30 | 1.43 | 0.97 | 0.04 | -0.09 | -0.05 | 2.037 | 0.384 | 17.52 | 13.2 |
| 4.6 | 3.86 | 3.80 | 4.43 | -0.19 | 0.11 | -0.09 | 1.94 | 1.27 | 0.95 | -0.05 | -0.15 | -0.04 | 2.036 | 0.341 | 15.88 | 12.9 |
| 4.7 | 3.93 | 4.04 | 4.57 | -0.11 | 0.16 | -0.05 | 1.62 | 0.98 | 1.04 | 0.06 | 0.06 | -0.05 | 2.065 | 0.294 | 13.98 | 12.9 |
| 4.8 | 4.09 | 4.46 | 4.68 | -0.18 | -0.03 | -0.04 | 1.40 | 1.00 | 1.11 | 0.13 | 0.13 | 0.02 | 2.118 | 0.276 | 13.45 | 13.6 |
| 4.9 | 4.31 | 4.65 | 4.73 | -0.29 | -0.12 | -0.09 | 1.27 | 1.23 | 1.21 | 0.09 | -0.05 | 0.07 | 2.155 | 0.287 | 14.23 | 14.1 |
| 5.0 | 4.55 | 4.77 | 4.76 | -0.34 | 0.08 | -0.19 | 1.26 | 1.38 | 1.26 | -0.05 | -0.11 | 0.04 | 2.187 | 0.297 | 15.05 | 14.6 |
| 5.1 | 4.70 | 4.72 | 4.77 | -0.24 | 0.11 | -0.17 | 1.22 | 1.64 | 1.20 | -0.16 | 0.09 | -0.09 | 2.196 | 0.309 | 15.95 | 14.8 |
| 5.2 | 5.08 | 4.66 | 4.99 | -0.17 | -0.02 | -0.04 | 1.18 | 1.44 | 1.10 | -0.10 | 0.17 | -0.08 | 2.233 | 0.278 | 14.64 | 15.2 |
| 5.3 | 5.47 | 5.11 | 5.35 | -0.28 | -0.18 | 0.01 | 1.46 | 1.57 | 1.18 | -0.12 | 0.09 | 0.07 | 2.324 | 0.302 | 16.22 | 16.6 |
| 5.4 | 5.60 | 5.05 | 5.62 | -0.22 | -0.12 | -0.17 | 1.95 | 1.99 | 1.51 | -0.36 | -0.08 | 0.26 | 2.360 | 0.385 | 21.06 | 17.5 |
| 5.5 | 5.42 | 4.93 | 5.76 | 0.08 | 0.03 | -0.43 | 2.19 | 2.08 | 1.89 | -0.32 | 0.01 | 0.10 | 2.357 | 0.435 | 24.26 | 17.8 |
| 5.6 | 5.47 | 4.92 | 5.65 | 0.04 | -0.09 | -0.39 | 2.16 | 2.07 | 2.37 | -0.04 | 0.17 | -0.12 | 2.358 | 0.466 | 26.43 | 17.9 |
| 5.7 | 5.84 | 5.07 | 5.28 | -0.19 | -0.23 | -0.32 | 2.41 | 2.12 | 2.47 | -0.11 | 0.04 | -0.15 | 2.375 | 0.492 | 28.40 | 18.3 |
| 5.8 | 5.79 | 5.26 | 5.32 | -0.16 | -0.15 | -0.32 | 3.18 | 2.31 | 2.34 | -0.40 | -0.01 | -0.22 | 2.398 | 0.544 | 31.97 | 19.0 |
| 5.9 | 5.13 | 5.35 | 5.44 | 0.20 | -0.21 | -0.22 | 3.27 | 2.68 | 2.50 | -0.48 | 0.02 | -0.32 | 2.378 | 0.592 | 35.42 | 19.2 |
| 6.0 | 5.28 | 5.28 | 5.56 | 0.41 | -0.25 | -0.09 | 2.88 | 3.03 | 2.55 | -0.20 | -0.05 | -0.19 | 2.392 | 0.589 | 35.84 | 19.3 |
| 6.1 | 5.86 | 5.03 | 5.85 | 0.34 | -0.24 | -0.29 | 3.38 | 3.43 | 2.96 | 0.08 | -0.09 | -0.11 | 2.454 | 0.664 | 41.03 | 20.7 |
| 6.2 | 5.44 | 4.57 | 5.78 | 0.10 | -0.24 | -0.41 | 4.28 | 3.40 | 3.47 | 0.18 | -0.10 | -0.38 | 2.420 | 0.768 | 48.29 | 21.2 |
| 6.3 | 4.83 | 4.73 | 5.52 | -0.08 | -0.35 | -0.20 | 4.30 | 3.21 | 4.03 | 0.07 | -0.16 | -0.61 | 2.382 | 0.807 | 51.54 | 21.1 |
| 6.4 | 4.60 | 4.85 | 4.90 | -0.09 | -0.29 | 0.11 | 4.34 | 3.64 | 4.15 | -0.12 | -0.37 | -0.61 | 2.350 | 0.860 | 55.81 | 21.4 |
| 6.5 | 4.27 | 4.50 | 4.81 | 0.06 | -0.11 | 0.29 | 4.31 | 3.93 | 4.00 | -0.24 | -0.42 | -0.31 | 2.304 | 0.885 | 58.30 | 21.3 |
| 6.6 | 4.25 | 4.27 | 4.73 | 0.28 | 0.00 | 0.04 | 4.18 | 3.99 | 4.25 | -0.20 | -0.38 | -0.10 | 2.288 | 0.904 | 60.50 | 21.3 |
| 6.7 | 4.21 | 4.02 | 4.40 | 0.34 | 0.12 | -0.14 | 4.33 | 4.03 | 4.32 | 0.10 | -0.27 | -0.33 | 2.256 | 0.937 | 63.66 | 21.4 |
| 6.8 | 4.09 | 3.93 | 4.40 | 0.09 | 0.00 | 0.06 | 4.40 | 3.98 | 4.20 | 0.18 | -0.09 | -0.50 | 2.240 | 0.936 | 64.53 | 21.2 |
| 6.9 | 4.04 | 3.81 | 4.54 | 0.04 | -0.13 | 0.24 | 4.60 | 4.09 | 4.56 | 0.04 | -0.23 | -0.47 | 2.255 | 0.979 | 68.46 | 21.9 |
| 7.0 | 3.83 | 3.73 | 4.19 | 0.13 | -0.11 | 0.45 | 4.80 | 4.09 | 5.13 | 0.03 | -0.26 | -0.31 | 2.238 | 1.045 | 74.11 | 22.7 |
| 7.1 | 3.47 | 3.59 | 3.34 | 0.14 | -0.12 | 0.33 | 5.02 | 4.25 | 5.23 | 0.12 | -0.47 | 0.04 | 2.170 | 1.113 | 80.12 | 23.1 |
| 7.2 | 3.15 | 3.43 | 3.05 | 0.06 | 0.17 | -0.01 | 4.83 | 4.24 | 4.76 | 0.20 | -0.51 | -0.02 | 2.101 | 1.097 | 80.07 | 22.3 |
| 7.3 | 3.10 | 3.38 | 2.98 | -0.05 | 0.28 | -0.01 | 4.86 | 4.29 | 4.67 | 0.13 | -0.36 | -0.33 | 2.090 | 1.101 | 81.49 | 22.4 |
| 7.4 | 2.97 | 3.34 | 2.87 | 0.00 | 0.26 | 0.23 | 4.85 | 4.45 | 4.54 | 0.10 | -0.25 | -0.39 | 2.073 | 1.113 | 83.46 | 22.4 |
| 7.5 | 3.03 | 3.16 | 3.00 | -0.08 | 0.31 | 0.36 | 5.14 | 4.78 | 4.57 | 0.19 | -0.27 | -0.33 | 2.095 | 1.152 | 87.60 | 23.3 |
| 7.6 | 2.43 | 2.65 | 2.79 | -0.22 | 0.38 | 0.47 | 5.73 | 4.98 | 4.99 | 0.01 | -0.12 | -0.20 | 2.059 | 1.271 | 97.88 | 25.1 |
| 7.7 | 1.42 | 2.17 | 2.09 | 0.02 | 0.34 | 0.47 | 5.41 | 4.81 | 5.07 | -0.13 | 0.03 | -0.04 | 1.914 | 1.331 | 103.86 | 25.6 |
| 7.8 | 1.24 | 1.95 | 1.63 | 0.07 | 0.13 | 0.38 | 4.80 | 4.68 | 4.55 | 0.07 | 0.14 | 0.11 | 1.809 | 1.291 | 102.09 | 24.4 |
| 7.9 | 1.04 | 1.49 | 1.61 | -0.04 | -0.04 | 0.21 | 4.54 | 4.50 | 4.12 | 0.13 | -0.03 | 0.12 | 1.729 | 1.269 | 101.58 | 23.7 |
| 8.0 | 0.96 | 1.39 | 1.72 | -0.11 | 0.04 | 0.16 | 4.09 | 3.95 | 3.84 | 0.02 | -0.19 | -0.01 | 1.665 | 1.190 | 96.45 | 21.9 |
| 8.1 | 1.06 | 1.55 | 1.76 | -0.05 | 0.14 | 0.25 | 3.84 | 3.79 | 3.81 | 0.01 | -0.24 | -0.09 | 1.664 | 1.145 | 94.04 | 21.0 |
| 8.2 | 1.03 | 1.46 | 1.65 | -0.08 | 0.26 | 0.35 | 3.64 | 3.64 | 3.51 | 0.01 | -0.21 | -0.02 | 1.618 | 1.111 | 92.37 | 20.2 |
| 8.3 | 1.19 | 1.68 | 2.04 | -0.08 | 0.32 | 0.31 | 3.30 | 3.33 | 3.16 | -0.01 | -0.12 | 0.04 | 1.626 | 1.004 | 84.45 | 18.0 |
| 8.4 | 1.58 | 2.02 | 2.53 | -0.07 | 0.34 | 0.37 | 3.27 | 3.55 | 3.27 | 0.00 | 0.01 | -0.06 | 1.729 | 0.973 | 82.80 | 17.9 |
| 8.5 | 1.69 | 1.82 | 2.99 | -0.18 | 0.18 | 0.70 | 3.62 | 3.88 | 3.55 | -0.01 | 0.10 | 0.01 | 1.795 | 1.027 | 88.45 | 19.6 |
| 8.6 | 1.46 | 1.65 | 3.57 | -0.16 | 0.13 | 0.89 | 3.73 | 3.83 | 4.49 | -0.28 | -0.17 | 0.65 | 1.846 | 1.087 | 94.78 | 21.1 |
| 8.7 | 1.34 | 1.45 | 2.74 | 0.20 | 0.56 | 0.23 | 3.79 | 3.96 | 6.34 | -0.25 | -0.05 | 1.24 | 1.856 | 1.265 | 111.57 | 23.5 |
| 8.8 | 1.02 | 1.22 | 0.27 | 0.17 | 0.31 | -0.57 | 3.72 | 3.72 | 6.29 | 0.06 | 0.40 | 0.95 | 1.656 | 1.381 | 123.19 | 25.3 |
| 8.9 | 0.96 | 1.31 | -0.36 | -0.03 | 0.05 | -0.78 | 3.43 | 3.75 | 4.51 | 0.03 | 0.20 | 0.34 | 1.514 | 1.287 | 116.09 | 24.5 |
| 9.0 | 1.03 | 0.99 | 0.03 | 0.01 | 0.12 | -0.62 | 3.33 | 3.82 | 3.90 | -0.15 | 0.13 | -0.10 | 1.488 | 1.237 | 112.86 | 23.4 |
| 9.1 | 1.03 | 0.80 | 0.08 | 0.19 | 0.11 | -0.28 | 3.29 | 3.56 | 3.59 | -0.08 | 0.20 | -0.25 | 1.445 | 1.204 | 111.08 | 22.5 |
| 9.2 | 1.02 | 0.76 | 0.25 | 0.18 | -0.01 | -0.12 | 3.28 | 3.39 | 3.25 | 0.06 | 0.18 | -0.15 | 1.423 | 1.161 | 108.25 | 21.3 |
| 9.3 | 0.99 | 0.75 | 0.46 | 0.10 | 0.00 | -0.08 | 3.22 | 3.31 | 3.16 | 0.12 | 0.04 | -0.10 | 1.423 | 1.136 | 107.07 | 20.6 |
| 9.4 | 1.00 | 0.61 | 0.51 | 0.05 | 0.14 | -0.09 | 3.28 | 3.21 | 3.21 | 0.10 | 0.05 | -0.04 | 1.417 | 1.141 | 108.71 | 20.8 |
| 9.5 | 0.79 | 0.61 | 0.34 | 0.06 | 0.13 | -0.17 | 3.28 | 2.99 | 3.21 | 0.13 | 0.22 | -0.08 | 1.377 | 1.148 | 110.53 | 21.1 |
| 9.6 | 0.69 | 0.64 | 0.20 | -0.03 | -0.03 | -0.14 | 3.11 | 2.95 | 2.90 | 0.16 | 0.23 | -0.23 | 1.331 | 1.122 | 109.18 | 20.5 |
| 9.7 | 0.66 | 0.56 | 0.34 | -0.08 | -0.07 | 0.03 | 2.97 | 2.84 | 2.68 | 0.10 | 0.15 | -0.28 | 1.303 | 1.087 | 106.83 | 19.6 |
| 9.8 | 0.75 | 0.59 | 0.42 | -0.09 | -0.07 | 0.13 | 2.83 | 2.65 | 2.60 | 0.04 | 0.10 | -0.19 | 1.293 | 1.043 | 103.58 | 18.5 |
| 9.9 | 0.81 | 0.68 | 0.43 | -0.05 | -0.04 | 0.13 | 2.91 | 2.62 | 2.51 | -0.01 | 0.08 | -0.13 | 1.304 | 1.028 | 103.12 | 18.1 |
| 10.0 | 0.69 | 0.66 | 0.50 | -0.01 | -0.06 | 0.15 | 2.94 | 2.58 | 2.36 | 0.01 | 0.12 | -0.09 | 1.287 | 1.020 | 103.39 | 17.9 |
| 10.1 | 0.60 | 0.64 | 0.63 | 0.00 | -0.10 | 0.15 | 2.85 | 2.52 | 2.28 | 0.03 | 0.07 | -0.06 | 1.273 | 1.000 | 102.40 | 17.4 |
| 10.2 | 0.55 | 0.65 | 0.77 | -0.01 | -0.09 | 0.16 | 2.75 | 2.40 | 2.28 | 0.06 | 0.06 | -0.05 | 1.268 | 0.975 | 100.83 | 16.8 |
| 10.3 | 0.53 | 0.76 | 0.75 | -0.03 | -0.11 | 0.19 | 2.68 | 2.32 | 2.37 | 0.06 | 0.05 | 0.03 | 1.271 | 0.966 | 100.89 | 16.6 |
| 10.4 | 0.46 | 0.83 | 0.71 | -0.04 | -0.13 | 0.12 | 2.59 | 2.40 | 2.26 | 0.08 | 0.01 | 0.07 | 1.260 | 0.959 | 101.12 | 16.5 |
| 10.5 | 0.45 | 0.72 | 0.84 | -0.11 | -0.08 | 0.08 | 2.42 | 2.45 | 2.21 | 0.08 | 0.00 | 0.08 | 1.249 | 0.944 | 100.50 | 16.1 |
| 10.6 | 0.54 | 0.63 | 0.86 | -0.10 | -0.11 | 0.03 | 2.28 | 2.33 | 2.29 | 0.01 | 0.03 | 0.06 | 1.239 | 0.927 | 99.65 | 15.7 |
| 10.7 | 0.67 | 0.67 | 0.80 | -0.10 | -0.15 | 0.03 | 2.24 | 2.21 | 2.31 | 0.01 | -0.01 | 0.00 | 1.241 | 0.908 | 98.43 | 15.2 |
| 10.8 | 0.72 | 0.70 | 0.72 | -0.10 | -0.15 | 0.06 | 2.28 | 2.18 | 2.23 | -0.03 | -0.05 | 0.00 | 1.237 | 0.902 | 98.78 | 15.0 |
| 10.9 | 0.75 | 0.73 | 0.77 | -0.06 | -0.18 | 0.07 | 2.28 | 2.09 | 2.10 | -0.03 | -0.08 | -0.01 | 1.231 | 0.876 | 96.78 | 14.4 |
| 11.0 | 0.77 | 0.83 | 0.85 | -0.08 | -0.17 | 0.10 | 2.33 | 2.07 | 2.09 | -0.01 | -0.21 | 0.02 | 1.251 | 0.864 | 96.37 | 14.0 |
| 11.1 | 0.71 | 0.89 | 0.88 | -0.11 | -0.03 | 0.08 | 2.36 | 2.12 | 2.06 | -0.04 | -0.25 | 0.04 | 1.256 | 0.869 | 97.72 | 14.0 |
| 11.2 | 0.66 | 0.84 | 0.95 | -0.07 | 0.02 | 0.09 | 2.32 | 2.21 | 2.06 | -0.08 | -0.18 | 0.03 | 1.257 | 0.873 | 99.10 | 14.1 |
| 11.3 | 0.65 | 0.74 | 0.98 | -0.05 | 0.02 | 0.10 | 2.30 | 2.17 | 2.07 | -0.05 | -0.18 | 0.09 | 1.247 | 0.874 | 100.15 | 14.2 |
| 11.4 | 0.59 | 0.74 | 1.07 | -0.12 | 0.05 | 0.03 | 2.31 | 2.06 | 2.14 | -0.08 | -0.18 | 0.11 | 1.248 | 0.870 | 100.53 | 14.1 |
| 11.5 | 0.49 | 0.77 | 0.97 | -0.05 | 0.08 | -0.01 | 2.21 | 2.06 | 2.27 | -0.20 | -0.17 | 0.09 | 1.235 | 0.884 | 103.01 | 14.5 |
| 11.6 | 0.55 | 0.76 | 0.85 | 0.06 | 0.11 | -0.05 | 2.07 | 2.01 | 2.24 | -0.15 | -0.16 | 0.05 | 1.214 | 0.868 | 102.00 | 14.1 |
| 11.7 | 0.62 | 0.81 | 0.77 | 0.08 | 0.15 | -0.04 | 2.09 | 2.01 | 2.13 | -0.11 | -0.13 | -0.03 | 1.211 | 0.858 | 101.69 | 13.9 |
| 11.8 | 0.60 | 0.77 | 0.85 | 0.13 | 0.16 | 0.02 | 2.05 | 2.05 | 2.02 | -0.06 | -0.09 | -0.04 | 1.207 | 0.845 | 101.08 | 13.7 |
| 11.9 | 0.64 | 0.70 | 0.93 | 0.11 | 0.15 | 0.03 | 2.03 | 1.97 | 2.05 | 0.02 | -0.06 | -0.03 | 1.207 | 0.837 | 100.94 | 13.5 |
| 12.0 | 0.67 | 0.78 | 0.92 | 0.07 | 0.13 | 0.04 | 2.04 | 1.91 | 2.10 | 0.06 | -0.05 | -0.04 | 1.216 | 0.830 | 100.93 | 13.2 |
| 12.1 | 0.63 | 0.79 | 0.91 | -0.01 | 0.13 | 0.09 | 2.10 | 1.98 | 2.10 | 0.05 | -0.03 | -0.04 | 1.220 | 0.844 | 103.51 | 13.6 |
| 12.2 | 0.56 | 0.71 | 0.92 | 0.01 | 0.10 | 0.10 | 2.06 | 1.97 | 2.13 | -0.02 | -0.05 | 0.00 | 1.206 | 0.851 | 105.22 | 13.8 |
| 12.3 | 0.55 | 0.68 | 0.86 | 0.07 | 0.14 | 0.10 | 2.04 | 1.90 | 2.22 | 0.02 | -0.07 | -0.01 | 1.196 | 0.857 | 106.88 | 14.0 |
| 12.5 | 0.46 | 0.71 | 0.66 | -0.02 | 0.21 | 0.08 | 1.87 | 1.79 | 2.02 | 0.07 | 0.01 | 0.09 | 1.140 | 0.831 | 105.24 | 13.6 |
| 13.0 | 0.61 | 0.75 | 0.70 | -0.03 | 0.11 | 0.08 | 1.69 | 1.67 | 1.86 | 0.05 | 0.02 | 0.12 | 1.131 | 0.770 | 101.48 | 12.0 |
| 13.5 | 0.55 | 0.78 | 0.66 | -0.05 | 0.07 | -0.04 | 1.68 | 1.67 | 1.66 | -0.03 | 0.13 | 0.09 | 1.108 | 0.753 | 103.07 | 11.6 |
| 14.0 | 0.64 | 0.92 | 0.89 | -0.13 | 0.06 | 0.02 | 1.55 | 1.63 | 1.85 | 0.02 | 0.13 | 0.08 | 1.158 | 0.724 | 102.77 | 10.7 |
| 14.5 | 0.62 | 0.87 | 0.71 | 0.02 | 0.04 | -0.07 | 1.43 | 1.62 | 1.68 | -0.08 | 0.08 | 0.05 | 1.111 | 0.710 | 104.32 | 10.5 |
| 15.0 | 0.68 | 0.84 | 0.68 | 0.00 | -0.02 | 0.00 | 1.55 | 1.70 | 1.72 | -0.06 | 0.11 | -0.02 | 1.128 | 0.734 | 111.59 | 11.0 |
| 15.5 | 0.57 | 0.69 | 0.64 | 0.05 | -0.08 | -0.02 | 1.52 | 1.73 | 1.68 | -0.02 | 0.07 | -0.04 | 1.094 | 0.751 | 118.02 | 11.6 |
| 16.0 | 0.78 | 0.62 | 0.65 | 0.04 | -0.03 | -0.01 | 1.43 | 1.55 | 1.61 | -0.04 | -0.02 | 0.01 | 1.086 | 0.704 | 114.15 | 10.4 |
| 16.5 | 1.14 | 1.00 | 0.76 | 0.10 | 0.00 | -0.20 | 2.07 | 1.68 | 1.78 | 0.16 | 0.12 | -0.06 | 1.235 | 0.747 | 124.99 | 11.2 |
| 17.0 | 0.40 | 0.26 | 0.43 | -0.06 | 0.00 | 0.09 | 1.48 | 1.49 | 1.66 | -0.01 | 0.02 | -0.02 | 0.987 | 0.782 | 134.68 | 13.5 |
| 17.5 | 0.44 | 0.43 | 0.33 | -0.06 | -0.03 | 0.08 | 1.35 | 1.45 | 1.54 | 0.02 | 0.10 | 0.03 | 0.974 | 0.741 | 131.51 | 12.4 |
| 18.0 | 0.42 | 0.35 | 0.27 | -0.02 | -0.10 | 0.08 | 1.27 | 1.34 | 1.41 | -0.02 | 0.01 | 0.05 | 0.931 | 0.720 | 131.42 | 12.4 |
| 18.5 | 0.45 | 0.36 | 0.43 | -0.03 | -0.12 | 0.10 | 1.26 | 1.34 | 1.35 | -0.02 | -0.01 | 0.05 | 0.946 | 0.696 | 130.47 | 11.6 |
| 19.0 | 0.34 | 0.33 | 0.35 | 0.02 | -0.04 | 0.03 | 1.32 | 1.27 | 1.44 | -0.04 | -0.07 | 0.14 | 0.929 | 0.724 | 139.40 | 12.5 |
| 19.5 | 0.25 | 0.22 | 0.02 | -0.04 | 0.02 | -0.02 | 1.22 | 1.25 | 1.52 | -0.03 | -0.05 | 0.16 | 0.868 | 0.768 | 151.72 | 14.8 |
| 20.0 | 0.21 | 0.20 | 0.01 | 0.02 | -0.01 | -0.05 | 1.08 | 1.08 | 1.05 | -0.05 | -0.05 | 0.08 | 0.780 | 0.684 | 138.61 | 14.2 |
| 20.5 | 0.22 | 0.16 | 0.06 | 0.04 | 0.01 | -0.08 | 1.02 | 0.98 | 0.97 | -0.04 | -0.05 | 0.02 | 0.758 | 0.654 | 135.95 | 13.9 |
| 21.0 | 0.22 | 0.22 | 0.09 | 0.04 | 0.02 | -0.04 | 0.91 | 0.89 | 0.87 | -0.02 | -0.03 | 0.01 | 0.735 | 0.605 | 128.79 | 13.0 |
| 21.5 | 0.24 | 0.27 | 0.18 | 0.06 | 0.02 | -0.04 | 0.86 | 0.83 | 0.76 | 0.02 | -0.01 | 0.00 | 0.735 | 0.557 | 121.37 | 11.6 |
| 22.0 | 0.29 | 0.30 | 0.22 | 0.02 | 0.02 | -0.02 | 0.79 | 0.78 | 0.74 | 0.02 | -0.01 | 0.01 | 0.736 | 0.523 | 116.60 | 10.5 |
| 22.5 | 0.28 | 0.30 | 0.22 | 0.01 | 0.02 | -0.03 | 0.71 | 0.73 | 0.70 | 0.00 | 0.00 | 0.01 | 0.717 | 0.497 | 113.35 | 10.3 |
| 23.0 | 0.31 | 0.33 | 0.28 | 0.00 | 0.01 | -0.03 | 0.66 | 0.68 | 0.66 | 0.02 | -0.02 | 0.00 | 0.722 | 0.462 | 107.64 | 9.2 |
| 23.5 | 0.35 | 0.36 | 0.31 | 0.00 | 0.03 | -0.03 | 0.64 | 0.63 | 0.59 | 0.01 | 0.00 | 0.02 | 0.724 | 0.427 | 101.62 | 8.2 |
| 24.0 | 0.38 | 0.39 | 0.36 | -0.01 | 0.00 | -0.02 | 0.60 | 0.60 | 0.59 | 0.02 | 0.01 | 0.00 | 0.738 | 0.405 | 98.64 | 7.3 |
| 24.5 | 0.41 | 0.41 | 0.39 | 0.00 | 0.01 | -0.04 | 0.59 | 0.61 | 0.58 | 0.01 | -0.01 | -0.01 | 0.750 | 0.398 | 98.88 | 6.9 |
| 25.0 | 0.41 | 0.41 | 0.38 | -0.01 | 0.04 | -0.01 | 0.55 | 0.58 | 0.54 | 0.00 | 0.01 | 0.00 | 0.736 | 0.380 | 96.18 | 6.8 |

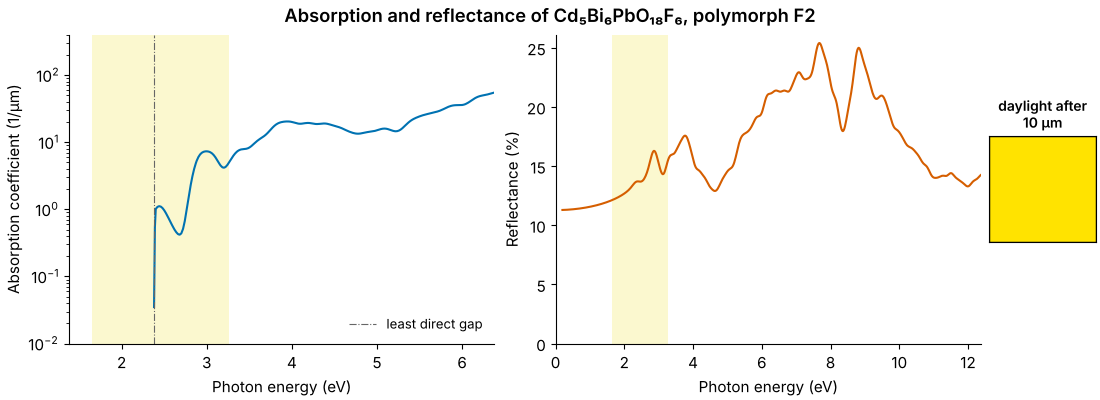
The absorption coefficient of the mean permittivity (left), and the reflectance face on as a mean over polarisations, smoothed by 0.05 eV (middle), moved up by 1.09 eV to HSE06's gap. Yellow marks the visible range. The square is the colour of daylight after 10 µm of the crystal, with no loss to reflection.

Daylight that has passed 10 µm of the crystal has the CIELAB coordinates L* 92, a* 0, b* 139, which is yellow. With no shift it has L* 0, a* 0, b* 0, which is black. Daylight and the eye are the CIE's standards, D65 and the observer of 1931.

These are the most prominent peaks of the mean ε₂ between bands below 12 eV, after smoothing by 0.1 eV. The shares are those of the transitions within 0.25 eV of each, by the shells on which they start and end.

| Energy (eV) | ε₂ | Largest shares |
| --- | --- | --- |
| 3.00 | 0.91 | O p → O p 46%, O p → Bi s 10% and Bi s → O p 10% |
| 3.92 | 2.16 | O p → O p 41%, O p → Bi s 12% and O p → Pb s 8% |
| 7.62 | 5.04 | O p → Bi p 22% and O p → O p 18% |
| 8.74 | 4.43 | O p → Bi p 19%, O p → O p 19% and Cd d → O p 11% |

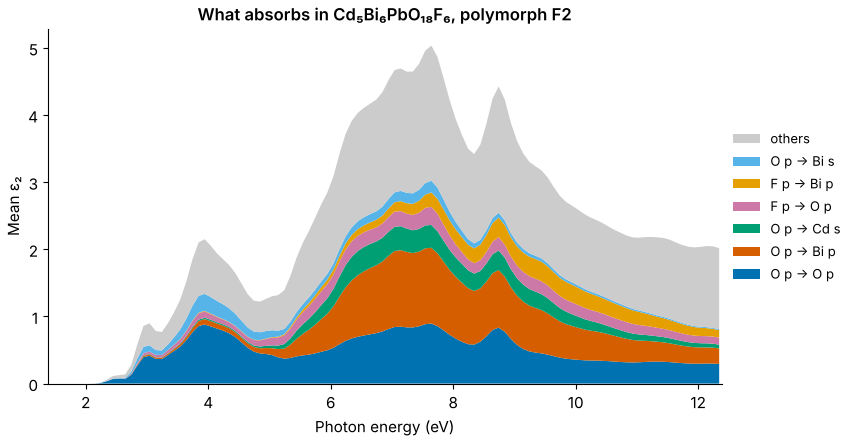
The mean ε₂, moved up by 1.09 eV to HSE06's gap, smoothed by 0.1 eV and split by the shells on which its transitions start and end. The shares are those at the coarser mesh's points, by the states' weights in the atoms' spheres.

#### Energy loss and films

A fast electron loses energy in proportion to −Im(1/ε), which peaks at a plasmon, where ε₁ passes through zero. A peak at which ε₁ stays far from zero comes from transitions between bands, and the main plasmon can lie above the range shown. Local fields, which are left out, move such peaks, and transitions above 30 eV count here only by their static part. The curve is highest near the end of its range, and isn't reliable there, since local fields can damp such a rise strongly and the calculated bands are running out.

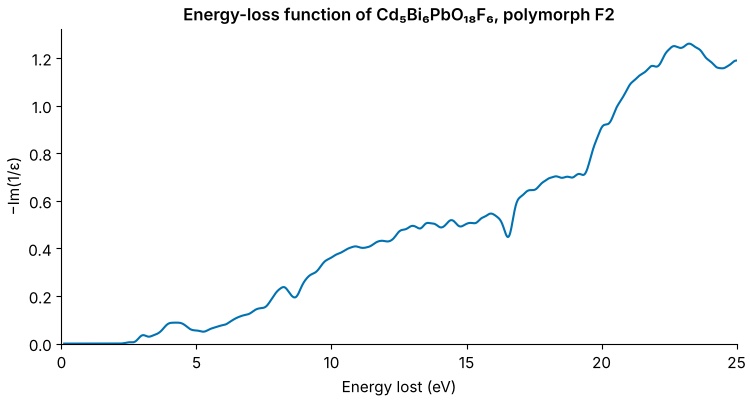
The loss function of the mean permittivity, as fast electrons would see it at small angles, moved up by 1.09 eV to HSE06's gap, smoothed by 0.1 eV.

A free-standing film of thickness d passes the share |(1 − r²) e^(iδ) / (1 − r² e^(2iδ))|² of the light, with r = (√ε − 1)/(√ε + 1) and δ = 2π √ε d/λ. The table gives it in %, for the mean permittivity.

| Wavelength (nm) | 50 nm | 200 nm | 1000 nm |
| --- | --- | --- | --- |
| 193 | 4.1 | 0.0 | 0.0 |
| 248 | 39.8 | 3.6 | 0.0 |
| 355 | 42.9 | 13.2 | 0.0 |
| 405 | 44.2 | 19.3 | 0.1 |
| 486 | 56.4 | 68.0 | 40.6 |
| 589 | 64.2 | 60.3 | 80.3 |
| 656 | 68.4 | 72.6 | 64.0 |
| 1064 | 83.9 | 78.8 | 86.6 |
| 1550 | 91.5 | 63.2 | 65.9 |
| 2500 | 96.5 | 70.6 | 66.3 |

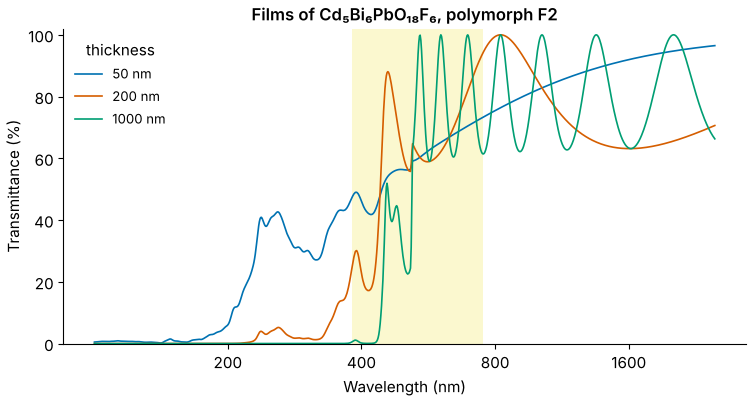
The transmittance of free-standing films of fine grains, with their interference fringes, moved up by 1.09 eV to HSE06's gap. Yellow marks the visible range.

#### Refractive index

Under the gap the principal indices are the roots of the tensor's eigenvalues, and the birefringence is the greatest less the least. The lattice's part, which lowers the index in the infrared, is left out.

| Wavelength (nm) | Least | Middle | Greatest | Mean | Birefringence |
| --- | --- | --- | --- | --- | --- |
| 589 | 2.099 | 2.111 | 2.155 | 2.122 | 0.057 |
| 656 | 2.074 | 2.083 | 2.120 | 2.092 | 0.047 |
| 1064 | 2.023 | 2.029 | 2.060 | 2.038 | 0.037 |
| 1550 | 2.010 | 2.015 | 2.045 | 2.023 | 0.035 |
| 2500 | 2.003 | 2.008 | 2.037 | 2.016 | 0.034 |
| 5000 | 2.000 | 2.004 | 2.034 | 2.013 | 0.034 |

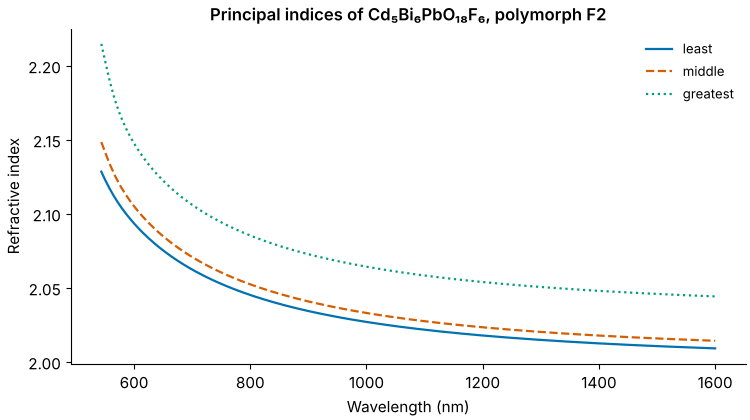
The three principal refractive indices where the crystal doesn't absorb by direct transitions, moved up by 1.09 eV to HSE06's gap. The lattice's part is left out.

Up to 1.79 eV the mean permittivity fits Sellmeier's form n² = 2.9070 + 1.1392 λ²/(λ² − 0.09643), with λ in µm, and misses by 2.0e-04 as a root mean square. From it come the group index, n − λ dn/dλ, and the dispersion of the group velocity, λ³/(2πc²) d²n/dλ². The lattice's part, which turns the dispersion negative in the infrared, is left out.

| Wavelength (nm) | Index | Group index | Dispersion (fs²/mm) |
| --- | --- | --- | --- |
| 1064 | 2.038 | 2.095 | 359 |
| 1550 | 2.023 | 2.048 | 212 |
| 2500 | 2.016 | 2.025 | 122 |

#### As a solar absorber

A film of thickness d with a mirror behind it absorbs the share 1 − exp(−2αd) of each energy in the standard spectrum AM1.5G (ASTM G173, 1000 W/m²), which gives its short-circuit current J. Its dark current is taken as the emission of a perfect absorber with its gap of 2.3033 eV, without spin–orbit coupling, at 300 K: J₀ = 2πq (kT)³ (x² + 2x + 2) exp(−x)/(h³c²) = 4.50e-33 mA/cm², with q the electron's charge and x the gap over kT. So a weak edge lowers the current, and isn't allowed to raise the open-circuit voltage, V = kT ln(J/J₀ + 1)/q. The efficiency is the greatest power on the diode's curve, J × V × the fill factor, over the sunlight's. All the sunlight above the gap would give 8.9 mA/cm² and 16.4%, which is Shockley and Queisser's limit. Defects, reflection and transport are left out.

| Thickness (nm) | J (mA/cm²) | Share of the light above the gap (%) | V (V) | Fill factor | Efficiency (%) |
| --- | --- | --- | --- | --- | --- |
| 50 | 1.82 | 20 | 1.941 | 0.930 | 3.3 |
| 100 | 2.85 | 32 | 1.953 | 0.930 | 5.2 |
| 200 | 4.00 | 45 | 1.961 | 0.931 | 7.3 |
| 500 | 5.51 | 62 | 1.970 | 0.931 | 10.1 |
| 1000 | 6.61 | 74 | 1.974 | 0.931 | 12.2 |
| 2000 | 7.39 | 83 | 1.977 | 0.931 | 13.6 |
| 5000 | 7.72 | 87 | 1.978 | 0.931 | 14.2 |

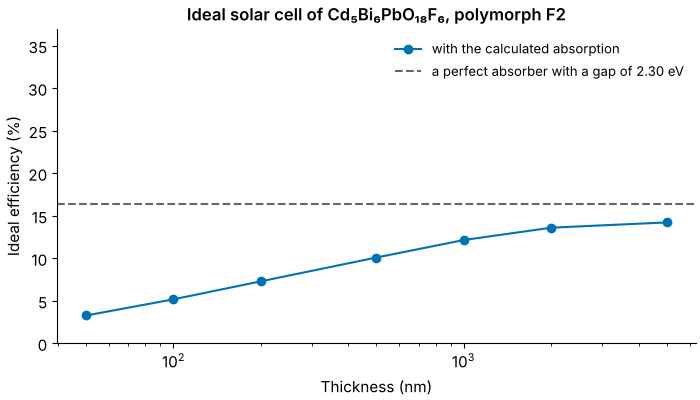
An ideal solar cell's efficiency against the film's thickness, with two passes of the light and a perfect absorber's dark current.

#### Error bars

Each value was found again from the coarser mesh's spectrum, and with the gap raised by its own error bar. Its error bar is the root of the sum of the two changes' squares. That covers the sampling of the Brillouin zone alone. The last column has each value with r²SCAN+rVV10's own gap, and so shows how much it hangs on the functional. Neither covers excitons, local fields or the lattice's motion.

|  | Finer mesh | Coarser mesh | Gap raised by its error bar | ± | With no shift |
| --- | --- | --- | --- | --- | --- |
| Mean electronic permittivity after the shift | 4.046 | 4.051 | 4.042 | 0.006 | 4.611 |
| Least principal permittivity | 3.994 | 3.997 | 3.990 | 0.005 | 4.537 |
| Greatest principal permittivity | 4.131 | 4.131 | 4.127 | 0.004 | 4.726 |
| Mean index at 589 nm | 2.1217 | 2.1233 | 2.1195 | 0.0027 | – |
| Birefringence at 589 nm without local fields | 0.0568 | 0.0545 | 0.0560 | 0.0025 | – |
| Energy at which absorption first reaches 1 per µm (eV) | 2.400 | 2.418 | 2.408 | 0.020 | 1.702 |
| Absorption 0.5 eV above the least direct gap (1/µm) | 5.25 | 4.91 | 5.27 | 0.34 | 3.18 |
| Absorption 1 eV above the least direct gap (1/µm) | 7.62 | 5.06 | 7.64 | 2.57 | 5.05 |
| Ideal solar efficiency of a 500 nm film (%) | 10.09 | 9.91 | 10.05 | 0.19 | 22.02 |
| Ideal solar efficiency of a 2 µm film (%) | 13.60 | 13.45 | 13.53 | 0.17 | 27.89 |
| Solar limit of a perfect absorber with the same gap (%) | 16.43 | 16.43 | 16.22 | 0.21 | 33.29 |
| Reflectance at 589 nm (%) | 12.91 | 12.94 | 12.88 | 0.04 | 15.44 |

The error bar of HSE06's gaps is the 0.0099 eV between its two meshes, and covers the mesh alone.

#### Limits

The least gap is 0.08 eV under the least direct one, and absorption between the two, which needs a phonon, a turned spin or both, is left out.

The shift rests on HSE06. Another hybrid can give another gap, which the error bars don't cover.

Local fields differ between the axes, so they can change the birefringence by far more than its error bar here. A self-consistent response to a field includes them, and this spectrum doesn't.

Gaussians at a few k-points give the absorption just above the edge as separate bumps, and what they spill under the least direct gap is cut from ε₂ but kept in ε₁. So the onset and any thin film's efficiency are rough.

Transitions within an open shell (d–d or f–f), which are weak but can set a crystal's colour, aren't described by independent electrons. Nor are the multiplets and the pull of a hole left in such a shell, so an edge that starts on one is rough.

HSE06's gap may not have fully settled, since a run with more cycles gives a slightly different one. The error bars don't cover that.





Further known sources of error: the limited number of empty bands; the electrons' incomplete convergence.

## Carrier masses of Cd5Bi6PbO18F6 (F2)

The bands are VASP's, in r²SCAN, with a Hubbard U where the polymorph has one.

The values are those of one ordering, F2-1, which stands for 93% of the polymorph at 300 K. The other orderings are left out, and so is the scattering by disorder.

### The bands

The cell, in Å, is the one relaxed in r²SCAN+rVV10, with 36 atoms. Tensors below are in its Cartesian frame, directions in square brackets are the nearest short multiples of its vectors, within 8°, and k-points are fractions of its reciprocal vectors.

```
    5.5633    -0.0135    -0.0019
   -0.3990     7.6235    -0.0277
   -2.3164    -0.7536    12.6610
```

The density was found in r²SCAN without spin–orbit coupling, in VASP, with plane waves to 500 eV on a 5×4×2 mesh. rVV10, which serves the forces, is left out. No Hubbard term is added. The moments were started opposed, as in the lowest of the calculated orders that fit this cell, and the cell ended with 0.0 μB. That state is kept at every temperature.

VASP printed these iterations, with the energy, its change and the residuals:

```
       N       E                     dE             d eps       ncg     rms          rms(c)
DAV:   1     0.674815649180E+04    0.67482E+04   -0.14913E+05 21290   0.256E+03
DAV:   2     0.122689175673E+04   -0.55213E+04   -0.52371E+04 20224   0.968E+02
DAV:   3    -0.428429195127E+03   -0.16553E+04   -0.15566E+04 24352   0.567E+02
DAV:   4    -0.780179228964E+03   -0.35175E+03   -0.33704E+03 30208   0.288E+02
DAV:   5    -0.808201245421E+03   -0.28022E+02   -0.27337E+02 31272   0.981E+01
DAV:   6    -0.809786669372E+03   -0.15854E+01   -0.15635E+01 31304   0.207E+01    0.469E+01
DAV:   7    -0.688628021536E+03    0.12116E+03   -0.26716E+01 25016   0.685E+01    0.398E+01
DAV:   8    -0.681571590523E+03    0.70564E+01   -0.79978E+01 32952   0.483E+01    0.314E+01
DAV:   9    -0.682335177460E+03   -0.76359E+00   -0.10724E+01 26184   0.201E+01    0.221E+01
DAV:  10    -0.683819273598E+03   -0.14841E+01   -0.58234E+00 30032   0.173E+01    0.130E+01
DAV:  11    -0.682799968698E+03    0.10193E+01   -0.23563E+00 28904   0.139E+01    0.356E+00
DAV:  12    -0.682721836643E+03    0.78132E-01   -0.13600E+00 32512   0.639E+00    0.963E-01
DAV:  13    -0.682719385911E+03    0.24507E-02   -0.10503E-01 27968   0.167E+00    0.787E-01
DAV:  14    -0.682719885009E+03   -0.49910E-03   -0.11508E-02 28880   0.745E-01    0.279E-01
DAV:  15    -0.682722240636E+03   -0.23556E-02   -0.59365E-03 29872   0.474E-01    0.205E-01
DAV:  16    -0.682722393109E+03   -0.15247E-03   -0.25508E-03 27968   0.401E-01    0.125E-01
DAV:  17    -0.682722452441E+03   -0.59332E-04   -0.45580E-04 18688   0.170E-01    0.476E-02
DAV:  18    -0.682722461602E+03   -0.91605E-05   -0.11622E-04 12016   0.815E-02    0.357E-02
DAV:  19    -0.682722481772E+03   -0.20171E-04   -0.72472E-05 11544   0.820E-02    0.133E-02
DAV:  20    -0.682722488471E+03   -0.66981E-05   -0.56862E-05 11104   0.549E-02
   1 F= -.68272249E+03 E0= -.68272249E+03  d E =-.730272E-30  mag=     0.0000
```

Transport needs the bands' slopes within a few kT of each edge, which a uniform mesh smooths over where a valley is narrow. So the levels were found on an 8×6×4 mesh. No band bends sharply enough near an edge to need a finer spacing there. The mesh has 100 distinct k-points. 20 valence and 8 conduction levels come within 1.2 eV of the edges, and BoltzTraP2 fitted each by a Fourier series that reaches 93 Å in real space. The density, the levels and the fit took 9541 s on 16 CPUs (AMD EPYC).

These are the levels in eV that VASP returned at those k-points, beginning with the nearest to either edge. V1 is the highest valence level and C1 the lowest conduction level.

| k | V3 | V2 | V1 | C1 | C2 | C3 |
| --- | --- | --- | --- | --- | --- | --- |
| (0.5, 0.5, 0) | 1.8804 | 2.4144 | 2.4165 | 3.6943 | 3.7365 | 3.8461 |
| (0, 0, 0.5) | 1.8985 | 2.2744 | 2.2770 | 3.5986 | 3.6745 | 3.7689 |
| (0, 0.167, 0.5) | 1.8796 | 2.2884 | 2.2897 | 3.6007 | 3.6837 | 3.7671 |
| (0.5, 0.5, 0.25) | 1.8814 | 2.4119 | 2.4139 | 3.6936 | 3.7360 | 3.8455 |
| (0, 0.167, 0.25) | 1.8824 | 2.2921 | 2.2925 | 3.6016 | 3.6860 | 3.7656 |
| (0, 0, 0.25) | 1.9096 | 2.2739 | 2.2748 | 3.6027 | 3.6786 | 3.7682 |
| (0.5, 0.5, 0.5) | 1.8836 | 2.4095 | 2.4113 | 3.6928 | 3.7358 | 3.8451 |
| (0, 0.333, 0.25) | 1.8458 | 2.3317 | 2.3343 | 3.6055 | 3.7025 | 3.7593 |
| (0.125, 0.167, 0.25) | 1.8861 | 2.2839 | 2.2857 | 3.6057 | 3.6908 | 3.7660 |
| (0, 0.167, −0.25) | 1.8920 | 2.2879 | 2.2883 | 3.6059 | 3.6900 | 3.7674 |
| (0, 0, 0) | 1.9194 | 2.2727 | 2.2734 | 3.6063 | 3.6835 | 3.7676 |
| (0, 0.167, 0) | 1.8927 | 2.2907 | 2.2922 | 3.6067 | 3.6923 | 3.7659 |
| (0.125, 0, 0.5) | 1.9022 | 2.2798 | 2.2830 | 3.6067 | 3.6838 | 3.7752 |
| (0, 0.333, 0.5) | 1.8355 | 2.3250 | 2.3273 | 3.6073 | 3.7029 | 3.7609 |
| (0.125, 0.167, 0.5) | 1.8797 | 2.2822 | 2.2869 | 3.6075 | 3.6895 | 3.7684 |
| (0.125, 0, 0.25) | 1.9112 | 2.2782 | 2.2796 | 3.6076 | 3.6869 | 3.7742 |
| (0, 0.333, 0) | 1.8469 | 2.3348 | 2.3373 | 3.6087 | 3.7076 | 3.7598 |
| (0.125, 0.167, 0) | 1.8886 | 2.2847 | 2.2858 | 3.6100 | 3.6955 | 3.7664 |
| (0, 0.5, 0) | 1.8370 | 2.3615 | 2.3644 | 3.6102 | 3.7147 | 3.7555 |
| (0, 0.333, −0.25) | 1.8401 | 2.3282 | 2.3304 | 3.6103 | 3.7087 | 3.7615 |
| (0, 0.5, 0.25) | 1.8334 | 2.3551 | 2.3587 | 3.6110 | 3.7143 | 3.7561 |
| (0.375, 0.5, 0) | 1.8728 | 2.4013 | 2.4036 | 3.6815 | 3.7339 | 3.8237 |
| (0, 0.5, 0.5) | 1.8261 | 2.3483 | 2.3528 | 3.6116 | 3.7139 | 3.7566 |
| (0.5, 0.333, 0) | 1.8826 | 2.4015 | 2.4034 | 3.6911 | 3.7303 | 3.8406 |
| (0.125, 0.167, −0.25) | 1.8838 | 2.2830 | 2.2870 | 3.6117 | 3.6945 | 3.7688 |
| (0.125, −0.167, 0.5) | 1.8884 | 2.3086 | 2.3096 | 3.6121 | 3.6948 | 3.7778 |
| (0.125, 0, −0.25) | 1.9074 | 2.2793 | 2.2816 | 3.6122 | 3.6870 | 3.7749 |
| (0.375, 0.5, −0.25) | 1.8746 | 2.4006 | 2.4027 | 3.6799 | 3.7337 | 3.8227 |
| (0.375, 0.5, 0.25) | 1.8706 | 2.4001 | 2.4023 | 3.6815 | 3.7341 | 3.8255 |
| (0.5, 0.333, 0.25) | 1.8683 | 2.4005 | 2.4023 | 3.6911 | 3.7299 | 3.8416 |
| (0.125, 0, 0) | 1.9157 | 2.2778 | 2.2782 | 3.6129 | 3.6906 | 3.7739 |
| (0.375, 0.5, 0.5) | 1.8735 | 2.3994 | 2.4013 | 3.6799 | 3.7340 | 3.8246 |
| (0.125, 0.333, 0.25) | 1.8389 | 2.3264 | 2.3269 | 3.6145 | 3.7049 | 3.7597 |
| (0.5, 0.333, −0.25) | 1.8876 | 2.3979 | 2.3994 | 3.6899 | 3.7303 | 3.8387 |
| (0.125, 0.333, 0) | 1.8436 | 2.3289 | 2.3298 | 3.6158 | 3.7081 | 3.7598 |
| (0.125, −0.167, −0.25) | 1.8906 | 2.3097 | 2.3114 | 3.6158 | 3.6962 | 3.7764 |
| (0.125, −0.167, 0.25) | 1.8910 | 2.3060 | 2.3073 | 3.6162 | 3.6989 | 3.7782 |
| (0.125, 0.333, 0.5) | 1.8334 | 2.3238 | 2.3246 | 3.6165 | 3.7061 | 3.7620 |
| (0.375, −0.333, 0) | 1.8647 | 2.3954 | 2.3984 | 3.6805 | 3.7321 | 3.8326 |
| (0.375, −0.333, −0.25) | 1.8599 | 2.3951 | 2.3982 | 3.6790 | 3.7314 | 3.8309 |
| (0.5, 0.333, 0.5) | 1.8772 | 2.3968 | 2.3982 | 3.6899 | 3.7298 | 3.8396 |
| (0.125, 0.333, −0.25) | 1.8415 | 2.3267 | 2.3271 | 3.6176 | 3.7096 | 3.7620 |
| (0.375, −0.333, 0.25) | 1.8693 | 2.3932 | 2.3960 | 3.6793 | 3.7324 | 3.8321 |
| (0.125, −0.333, −0.25) | 1.8659 | 2.3508 | 2.3553 | 3.6192 | 3.7124 | 3.7721 |
| (0.375, −0.333, 0.5) | 1.8669 | 2.3928 | 2.3958 | 3.6776 | 3.7316 | 3.8305 |
| (0.125, −0.333, 0.5) | 1.8589 | 2.3470 | 2.3518 | 3.6194 | 3.7128 | 3.7739 |
| (0.125, −0.167, 0) | 1.8930 | 2.3072 | 2.3092 | 3.6196 | 3.7008 | 3.7767 |
| (0.125, 0.5, −0.25) | 1.8511 | 2.3632 | 2.3671 | 3.6214 | 3.7185 | 3.7640 |
| (0.125, 0.5, 0) | 1.8439 | 2.3658 | 2.3690 | 3.6220 | 3.7188 | 3.7633 |
| (0.125, 0.5, 0.5) | 1.8433 | 2.3595 | 2.3637 | 3.6228 | 3.7189 | 3.7652 |
| (0.125, −0.333, 0) | 1.8582 | 2.3514 | 2.3550 | 3.6230 | 3.7162 | 3.7727 |
| (0.125, 0.5, 0.25) | 1.8236 | 2.3621 | 2.3656 | 3.6231 | 3.7190 | 3.7644 |
| (0.125, −0.333, 0.25) | 1.8426 | 2.3476 | 2.3515 | 3.6232 | 3.7167 | 3.7746 |
| (0.25, 0, 0.25) | 1.9102 | 2.3032 | 2.3051 | 3.6304 | 3.7026 | 3.7927 |
| (0.25, 0.167, 0.25) | 1.8948 | 2.3031 | 2.3064 | 3.6311 | 3.7037 | 3.7815 |
| (0.25, 0, 0.5) | 1.9076 | 2.3036 | 2.3069 | 3.6312 | 3.7007 | 3.7935 |
| (0.25, 0.167, 0) | 1.8958 | 2.3026 | 2.3051 | 3.6324 | 3.7059 | 3.7798 |
| (0.25, 0.167, 0.5) | 1.8825 | 2.3033 | 2.3095 | 3.6328 | 3.7034 | 3.7839 |
| (0.25, 0.5, 0.5) | 1.8610 | 2.3791 | 2.3821 | 3.6505 | 3.7280 | 3.7904 |
| (0.25, 0.5, −0.25) | 1.8697 | 2.3788 | 2.3820 | 3.6498 | 3.7272 | 3.7881 |
| (0.25, 0.5, 0.25) | 1.8484 | 2.3787 | 2.3816 | 3.6519 | 3.7280 | 3.7903 |
| (0.25, 0.5, 0) | 1.8625 | 2.3783 | 2.3814 | 3.6512 | 3.7272 | 3.7881 |
| (0.25, 0, 0) | 1.9045 | 2.3032 | 2.3046 | 3.6339 | 3.7046 | 3.7918 |
| (0.25, 0.167, −0.25) | 1.8839 | 2.3027 | 2.3082 | 3.6340 | 3.7057 | 3.7821 |
| (0.25, 0, −0.25) | 1.9027 | 2.3036 | 2.3064 | 3.6348 | 3.7026 | 3.7925 |
| (0.5, 0.167, 0) | 1.8911 | 2.3772 | 2.3789 | 3.6817 | 3.7209 | 3.8328 |
| (0.25, −0.333, −0.25) | 1.8711 | 2.3735 | 2.3778 | 3.6484 | 3.7255 | 3.7985 |
| (0.375, 0.333, 0.25) | 1.8725 | 2.3776 | 2.3778 | 3.6754 | 3.7242 | 3.8141 |
| (0.375, 0.333, 0) | 1.8884 | 2.3774 | 2.3777 | 3.6745 | 3.7245 | 3.8110 |
| (0.25, −0.333, 0.5) | 1.8669 | 2.3729 | 2.3776 | 3.6475 | 3.7260 | 3.7997 |
| (0.5, 0.167, 0.25) | 1.8827 | 2.3757 | 2.3775 | 3.6824 | 3.7199 | 3.8336 |
| (0.25, −0.333, 0) | 1.8625 | 2.3735 | 2.3770 | 3.6515 | 3.7273 | 3.8001 |
| (0.25, −0.333, 0.25) | 1.8558 | 2.3728 | 2.3766 | 3.6506 | 3.7278 | 3.8014 |
| (0.375, 0.333, 0.5) | 1.8714 | 2.3754 | 2.3763 | 3.6743 | 3.7247 | 3.8139 |
| (0.25, −0.167, 0.5) | 1.8961 | 2.3364 | 2.3383 | 3.6389 | 3.7113 | 3.8005 |
| (0.375, 0.333, −0.25) | 1.8859 | 2.3755 | 2.3760 | 3.6734 | 3.7248 | 3.8107 |
| (0.5, 0.167, −0.25) | 1.8947 | 2.3736 | 2.3750 | 3.6807 | 3.7207 | 3.8313 |
| (0.25, −0.167, 0.25) | 1.8876 | 2.3358 | 2.3374 | 3.6407 | 3.7135 | 3.8018 |
| (0.5, 0.167, 0.5) | 1.8874 | 2.3720 | 2.3735 | 3.6814 | 3.7197 | 3.8321 |
| (0.25, −0.167, −0.25) | 1.8922 | 2.3367 | 2.3386 | 3.6425 | 3.7116 | 3.7996 |
| (0.25, 0.333, 0) | 1.8727 | 2.3418 | 2.3419 | 3.6426 | 3.7155 | 3.7770 |
| (0.25, 0.333, −0.25) | 1.8648 | 2.3420 | 2.3437 | 3.6430 | 3.7164 | 3.7789 |
| (0.25, 0.333, 0.25) | 1.8610 | 2.3426 | 2.3433 | 3.6431 | 3.7149 | 3.7793 |
| (0.25, 0.333, 0.5) | 1.8504 | 2.3427 | 2.3451 | 3.6435 | 3.7158 | 3.7813 |
| (0.25, −0.167, 0) | 1.8820 | 2.3363 | 2.3378 | 3.6443 | 3.7141 | 3.8010 |
| (0.375, −0.167, 0) | 1.8765 | 2.3678 | 2.3700 | 3.6718 | 3.7212 | 3.8281 |
| (0.375, −0.167, −0.25) | 1.8780 | 2.3666 | 2.3692 | 3.6715 | 3.7197 | 3.8267 |
| (0.375, −0.167, 0.25) | 1.8880 | 2.3653 | 2.3674 | 3.6697 | 3.7210 | 3.8275 |
| (0.5, 0, 0) | 1.8988 | 2.3656 | 2.3674 | 3.6753 | 3.7178 | 3.8296 |
| (0.375, −0.167, 0.5) | 1.8882 | 2.3640 | 2.3665 | 3.6693 | 3.7196 | 3.8260 |
| (0.5, 0, 0.25) | 1.8986 | 2.3626 | 2.3645 | 3.6755 | 3.7165 | 3.8294 |
| (0.5, 0, 0.5) | 1.8994 | 2.3595 | 2.3615 | 3.6757 | 3.7153 | 3.8291 |
| (0.375, 0, 0.25) | 1.9053 | 2.3439 | 2.3440 | 3.6608 | 3.7135 | 3.8175 |
| (0.375, 0, 0.5) | 1.9034 | 2.3419 | 2.3422 | 3.6615 | 3.7122 | 3.8172 |
| (0.375, 0, 0) | 1.8982 | 2.3457 | 2.3461 | 3.6617 | 3.7148 | 3.8164 |
| (0.375, 0, −0.25) | 1.8956 | 2.3440 | 2.3441 | 3.6624 | 3.7133 | 3.8160 |
| (0.375, 0.167, 0) | 1.9007 | 2.3486 | 2.3494 | 3.6634 | 3.7161 | 3.8079 |
| (0.375, 0.167, −0.25) | 1.8934 | 2.3460 | 2.3481 | 3.6634 | 3.7159 | 3.8080 |
| (0.375, 0.167, 0.25) | 1.8941 | 2.3480 | 2.3494 | 3.6641 | 3.7149 | 3.8107 |
| (0.375, 0.167, 0.5) | 1.8883 | 2.3453 | 2.3480 | 3.6642 | 3.7148 | 3.8108 |

BoltzTraP2 returned 2.4165 eV for the valence band's top and 3.5986 eV for the conduction band's bottom. Their difference is a gap of 1.182 eV, against 1.057 eV in the run that relaxed the cell, which had rVV10 and other settings. The gap is left as it is, with no hybrid's correction.

A series can swing between its points, so 40 further k-points beside the edges were calculated and kept out of the fit:

| k | V1 calculated | V1 fitted | C1 calculated | C1 fitted |
| --- | --- | --- | --- | --- |
| (0.004, −0.012, 0.239) | 2.2746 | 2.2746 | 3.6030 | 3.6031 |
| (−0.02, −0.009, 0.278) | 2.2754 | 2.2753 | 3.6027 | 3.6027 |
| (−0.012, 0.032, 0.179) | 2.2754 | 2.2753 | 3.6044 | 3.6043 |
| (−0.051, 0.059, 0.307) | 2.2814 | 2.2813 | 3.6038 | 3.6036 |
| (0.004, −0.012, 0.489) | 2.2771 | 2.2771 | 3.5986 | 3.5986 |
| (−0.02, −0.009, −0.472) | 2.2770 | 2.2770 | 3.5987 | 3.5987 |
| (−0.012, 0.032, 0.429) | 2.2778 | 2.2777 | 3.5991 | 3.5991 |
| (−0.051, 0.059, −0.443) | 2.2810 | 2.2808 | 3.6009 | 3.6009 |
| (0.004, 0.155, 0.239) | 2.2899 | 2.2898 | 3.6016 | 3.6016 |
| (−0.02, 0.158, 0.278) | 2.2929 | 2.2930 | 3.6021 | 3.6022 |
| (−0.012, 0.199, 0.179) | 2.3019 | 2.3019 | 3.6041 | 3.6040 |
| (−0.051, 0.226, 0.307) | 2.3128 | 2.3131 | 3.6053 | 3.6054 |
| (0.004, 0.155, 0.489) | 2.2878 | 2.2877 | 3.6001 | 3.6002 |
| (−0.02, 0.158, −0.472) | 2.2901 | 2.2901 | 3.6015 | 3.6015 |
| (−0.012, 0.199, 0.429) | 2.2975 | 2.2977 | 3.6012 | 3.6014 |
| (−0.051, 0.226, −0.443) | 2.3080 | 2.3083 | 3.6063 | 3.6063 |
| (0.004, 0.155, −0.261) | 2.2861 | 2.2860 | 3.6053 | 3.6053 |
| (−0.02, 0.158, −0.222) | 2.2887 | 2.2888 | 3.6068 | 3.6068 |
| (−0.012, 0.199, −0.321) | 2.2953 | 2.2954 | 3.6058 | 3.6057 |
| (−0.051, 0.226, −0.193) | 2.3092 | 2.3095 | 3.6112 | 3.6111 |
| (0.379, 0.488, −0.011) | 2.4034 | 2.4033 | 3.6819 | 3.6819 |
| (0.355, 0.491, 0.028) | 2.3992 | 2.3993 | 3.6775 | 3.6774 |
| (0.363, −0.468, −0.071) | 2.4033 | 2.4034 | 3.6791 | 3.6791 |
| (0.324, −0.441, 0.057) | 2.3971 | 2.3974 | 3.6714 | 3.6713 |
| (−0.496, 0.322, −0.011) | 2.4019 | 2.4019 | 3.6907 | 3.6906 |
| (0.48, 0.325, 0.028) | 2.4003 | 2.4003 | 3.6900 | 3.6899 |
| (0.488, 0.365, −0.071) | 2.4058 | 2.4057 | 3.6917 | 3.6916 |
| (0.449, 0.392, 0.057) | 2.4053 | 2.4051 | 3.6901 | 3.6900 |
| (−0.496, 0.488, −0.011) | 2.4165 | 2.4164 | 3.6943 | 3.6943 |
| (0.48, 0.491, 0.028) | 2.4160 | 2.4159 | 3.6940 | 3.6940 |
| (0.488, −0.468, −0.071) | 2.4160 | 2.4159 | 3.6941 | 3.6941 |
| (0.449, −0.441, 0.057) | 2.4136 | 2.4135 | 3.6922 | 3.6921 |
| (−0.496, 0.488, 0.239) | 2.4142 | 2.4141 | 3.6936 | 3.6936 |
| (0.48, 0.491, 0.278) | 2.4131 | 2.4130 | 3.6933 | 3.6933 |
| (0.488, −0.468, 0.179) | 2.4143 | 2.4142 | 3.6937 | 3.6937 |
| (0.449, −0.441, 0.307) | 2.4101 | 2.4102 | 3.6912 | 3.6911 |
| (−0.496, 0.488, 0.489) | 2.4112 | 2.4113 | 3.6928 | 3.6928 |
| (0.48, 0.491, −0.472) | 2.4109 | 2.4109 | 3.6925 | 3.6924 |
| (0.488, −0.468, 0.429) | 2.4109 | 2.4110 | 3.6927 | 3.6927 |
| (0.449, −0.441, −0.443) | 2.4097 | 2.4097 | 3.6906 | 3.6904 |

Over all the bands, weighted by how near each level is to its edge, the root mean square miss is 0.1 meV. The series doesn't overshoot the calculated edges.

### Valleys and band edges

A valley is a minimum of a band's distance from the gap. Minima with a barrier of under 15 meV between them count as one valley, which is placed at a point of symmetry if it holds one, and its depth is that of its lowest point. These lie within 0.3 eV of their edge. Copies are those that symmetry makes, less any that are joined in that way, and more copies or bands hold more carriers at the same energy. Each band here holds one electron to a cell, since the two spins are counted apart.

| Carriers | k | Depth (eV) | Copies | Bands |
| --- | --- | --- | --- | --- |
| holes | (0.5, 0.5, 0) | 0.000 | 1 | 2 |
| electrons | (0, 0, 0.5) | 0.000 | 1 | 1 |
| electrons | (0, 0, 0.5) | 0.076 | 1 | 1 |
| electrons | (0, 0.5, 0) | 0.157 | 1 | 1 |
| electrons | (0.5, 0.5, 0.5) | 0.279 | 1 | 1 |

The highest valence band is 0.14 eV wide among the calculated points, and the lowest conduction band 0.10 eV.

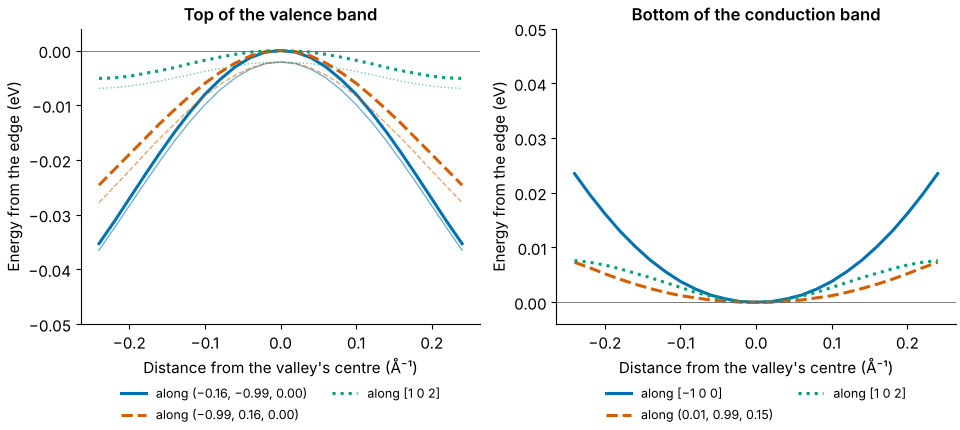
The interpolated bands of Cd5Bi6PbO18F6 (F2) near each edge, in r²SCAN, along the three principal axes of that side's conductivity. Thick lines are the band at the edge, and thin ones any of the next three that come into view. The two panels have their own scales.

The band at the holes' edge, in eV from that edge, through k = (0.5, 0.5, 0):

| Distance (Å⁻¹) | Along (−0.16, −0.99, 0.00) | Along (−0.99, 0.16, 0.00) | Along [1 0 2] |
| --- | --- | --- | --- |
| −0.24 | −0.0353 | −0.0246 | −0.0051 |
| −0.22 | −0.0313 | −0.0218 | −0.0050 |
| −0.20 | −0.0271 | −0.0190 | −0.0047 |
| −0.18 | −0.0229 | −0.0162 | −0.0042 |
| −0.16 | −0.0188 | −0.0134 | −0.0037 |
| −0.14 | −0.0149 | −0.0108 | −0.0031 |
| −0.12 | −0.0113 | −0.0083 | −0.0024 |
| −0.10 | −0.0080 | −0.0060 | −0.0018 |
| −0.08 | −0.0053 | −0.0040 | −0.0012 |
| −0.06 | −0.0030 | −0.0023 | −0.0007 |
| −0.04 | −0.0013 | −0.0010 | −0.0003 |
| −0.02 | −0.0003 | −0.0002 | −0.0001 |
| 0.00 | 0.0000 | 0.0000 | 0.0000 |
| 0.02 | −0.0003 | −0.0002 | −0.0001 |
| 0.04 | −0.0013 | −0.0010 | −0.0003 |
| 0.06 | −0.0030 | −0.0023 | −0.0007 |
| 0.08 | −0.0053 | −0.0040 | −0.0012 |
| 0.10 | −0.0080 | −0.0060 | −0.0018 |
| 0.12 | −0.0113 | −0.0083 | −0.0024 |
| 0.14 | −0.0149 | −0.0108 | −0.0031 |
| 0.16 | −0.0188 | −0.0134 | −0.0037 |
| 0.18 | −0.0229 | −0.0162 | −0.0042 |
| 0.20 | −0.0271 | −0.0190 | −0.0047 |
| 0.22 | −0.0313 | −0.0218 | −0.0050 |
| 0.24 | −0.0353 | −0.0246 | −0.0051 |

Its rise is its mean move away from the gap at ±0.04 Å⁻¹, and a parabola has m/mₑ = 3.81 eV Å² × k² over that rise. These masses are the fitted series' at this one point, and the next section's average over all the warm carriers.

| Along | Rise (meV) | Mass (mₑ) |
| --- | --- | --- |
| (−0.16, −0.99, 0.00) | 1.30 | 4.7 |
| (−0.99, 0.16, 0.00) | 1.00 | 6.1 |
| [1 0 2] | 0.30 | 20 |

The band at the electrons' edge, in eV from that edge, through k = (0, 0, 0.5):

| Distance (Å⁻¹) | Along [−1 0 0] | Along (0.01, 0.99, 0.15) | Along [1 0 2] |
| --- | --- | --- | --- |
| −0.24 | 0.0235 | 0.0073 | 0.0076 |
| −0.22 | 0.0197 | 0.0063 | 0.0073 |
| −0.20 | 0.0162 | 0.0052 | 0.0068 |
| −0.18 | 0.0130 | 0.0042 | 0.0061 |
| −0.16 | 0.0102 | 0.0033 | 0.0053 |
| −0.14 | 0.0077 | 0.0025 | 0.0045 |
| −0.12 | 0.0056 | 0.0018 | 0.0036 |
| −0.10 | 0.0038 | 0.0012 | 0.0027 |
| −0.08 | 0.0024 | 0.0008 | 0.0018 |
| −0.06 | 0.0013 | 0.0004 | 0.0011 |
| −0.04 | 0.0006 | 0.0002 | 0.0005 |
| −0.02 | 0.0001 | 0.0000 | 0.0001 |
| 0.00 | 0.0000 | 0.0000 | 0.0000 |
| 0.02 | 0.0001 | 0.0000 | 0.0001 |
| 0.04 | 0.0006 | 0.0002 | 0.0005 |
| 0.06 | 0.0013 | 0.0004 | 0.0011 |
| 0.08 | 0.0024 | 0.0008 | 0.0018 |
| 0.10 | 0.0038 | 0.0012 | 0.0027 |
| 0.12 | 0.0056 | 0.0018 | 0.0036 |
| 0.14 | 0.0077 | 0.0025 | 0.0045 |
| 0.16 | 0.0102 | 0.0033 | 0.0053 |
| 0.18 | 0.0130 | 0.0042 | 0.0061 |
| 0.20 | 0.0162 | 0.0052 | 0.0068 |
| 0.22 | 0.0197 | 0.0063 | 0.0073 |
| 0.24 | 0.0235 | 0.0073 | 0.0076 |

Its rises and masses are found in the same way.

| Along | Rise (meV) | Mass (mₑ) |
| --- | --- | --- |
| [−1 0 0] | 0.60 | 10 |
| (0.01, 0.99, 0.15) | 0.20 | flat |
| [1 0 2] | 0.50 | 12 |

### Effective masses

The mass that counts for conduction averages over every valley and band that the carriers occupy. With one time τ between collisions, σ = ne²τ/m, so the calculated σ/τ and n give the tensor 1/m without any knowledge of τ.

For holes at 300 K, BoltzTraP2 returned these densities and conductivities, with σ/τ in 10¹⁶ S/(m s):

| Fermi level into the band (eV) | Holes per cm³ | xx | xy | xz | yy | yz | zz |
| --- | --- | --- | --- | --- | --- | --- | --- |
| −0.280 | 1.13×10¹⁶ | 0.0030 | 0.0002 | 0.0000 | 0.0043 | 0.0000 | 0.0001 |
| −0.260 | 2.46×10¹⁶ | 0.0064 | 0.0005 | 0.0000 | 0.0094 | 0.0000 | 0.0001 |
| −0.240 | 5.32×10¹⁶ | 0.0139 | 0.0011 | −0.0001 | 0.0203 | −0.0001 | 0.0003 |
| −0.220 | 1.15×10¹⁷ | 0.0302 | 0.0023 | −0.0001 | 0.0441 | −0.0001 | 0.0006 |
| −0.200 | 2.50×10¹⁷ | 0.0655 | 0.0051 | −0.0002 | 0.0955 | −0.0002 | 0.0013 |
| −0.180 | 5.42×10¹⁷ | 0.1420 | 0.0110 | −0.0005 | 0.2069 | −0.0005 | 0.0029 |
| −0.160 | 1.17×10¹⁸ | 0.3076 | 0.0238 | −0.0011 | 0.4483 | −0.0011 | 0.0063 |
| −0.140 | 2.54×10¹⁸ | 0.6660 | 0.0514 | −0.0024 | 0.9707 | −0.0024 | 0.0136 |
| −0.120 | 5.50×10¹⁸ | 1.4397 | 0.1105 | −0.0051 | 2.0988 | −0.0053 | 0.0295 |
| −0.100 | 1.19×10¹⁹ | 3.1030 | 0.2352 | −0.0110 | 4.5246 | −0.0115 | 0.0633 |
| −0.080 | 2.55×10¹⁹ | 6.6441 | 0.4901 | −0.0233 | 9.6933 | −0.0248 | 0.1349 |
| −0.060 | 5.42×10¹⁹ | 14.0339 | 0.9748 | −0.0477 | 20.4976 | −0.0534 | 0.2820 |

Between those rows, the 1.0×10¹⁷ holes per cm³ of a net doping of 10¹⁷ have this σ/τ, in the same unit:

```
    0.026193     0.002032    -0.000094
    0.002032     0.038175    -0.000096
   -0.000094    -0.000096     0.000537
```

Dividing by ne²/mₑ = 0.2818, also in that unit, gives 1/m in 1/mₑ:

```
    0.09295     0.00721    -0.00033
    0.00721     0.13547    -0.00034
   -0.00033    -0.00034     0.00191
```

Its principal masses are 7.3 along (0.16, 0.99, 0.00), 11 along (0.99, −0.16, 0.00) and over 30 along [1 0 2]. The conductivity mass of grains side by side is their harmonic mean, 13.0 mₑ. The Fermi level lies 0.224 eV from the edge, inside the gap, where one parabolic band of free electrons would hold 4.38×10¹⁵ per cm³. The density-of-states mass is therefore (1.00×10¹⁷/4.38×10¹⁵)^(2/3) = 8.05 mₑ.

With four different tenths of the k-points left out of the fit, though never the two at the edges, the conductivity mass is 13.02, 13.02, 13.03 and 13.03. Its largest change, 0.0091 mₑ, is taken as the error from the sampling.

For electrons at 300 K, BoltzTraP2 returned these densities and conductivities, with σ/τ in 10¹⁶ S/(m s):

| Fermi level into the band (eV) | Electrons per cm³ | xx | xy | xz | yy | yz | zz |
| --- | --- | --- | --- | --- | --- | --- | --- |
| −0.282 | 1.05×10¹⁶ | 0.0026 | 0.0000 | 0.0000 | 0.0003 | 0.0000 | 0.0001 |
| −0.262 | 2.28×10¹⁶ | 0.0055 | −0.0001 | 0.0000 | 0.0006 | 0.0001 | 0.0002 |
| −0.242 | 4.95×10¹⁶ | 0.0120 | −0.0001 | 0.0000 | 0.0014 | 0.0001 | 0.0004 |
| −0.222 | 1.07×10¹⁷ | 0.0260 | −0.0003 | 0.0001 | 0.0030 | 0.0003 | 0.0010 |
| −0.202 | 2.32×10¹⁷ | 0.0564 | −0.0007 | 0.0002 | 0.0064 | 0.0007 | 0.0021 |
| −0.182 | 5.04×10¹⁷ | 0.1221 | −0.0015 | 0.0003 | 0.0139 | 0.0014 | 0.0045 |
| −0.162 | 1.09×10¹⁸ | 0.2645 | −0.0032 | 0.0007 | 0.0302 | 0.0031 | 0.0097 |
| −0.142 | 2.36×10¹⁸ | 0.5726 | −0.0069 | 0.0016 | 0.0653 | 0.0066 | 0.0210 |
| −0.122 | 5.11×10¹⁸ | 1.2372 | −0.0149 | 0.0034 | 0.1410 | 0.0143 | 0.0452 |
| −0.102 | 1.10×10¹⁹ | 2.6635 | −0.0320 | 0.0072 | 0.3034 | 0.0306 | 0.0968 |
| −0.082 | 2.36×10¹⁹ | 5.6895 | −0.0674 | 0.0151 | 0.6476 | 0.0647 | 0.2043 |
| −0.062 | 5.00×10¹⁹ | 11.9555 | −0.1379 | 0.0302 | 1.3588 | 0.1325 | 0.4184 |

Between those rows, the 1.0×10¹⁷ electrons per cm³ of a net doping of 10¹⁷ have this σ/τ, in the same unit:

```
    0.024254    -0.000295     0.000067
   -0.000295     0.002765     0.000282
    0.000067     0.000282     0.000891
```

Dividing by ne²/mₑ = 0.2818, also in that unit, gives 1/m in 1/mₑ:

```
    0.08607    -0.00105     0.00024
   -0.00105     0.00981     0.00100
    0.00024     0.00100     0.00316
```

Its principal masses are 12 along [1 0 0], over 30 along (0.01, 0.99, 0.15) and over 30 along [1 0 2]. The conductivity mass of grains side by side is their harmonic mean, 30.3 mₑ, which says only that the band is flat and its carriers are localised. The Fermi level lies 0.224 eV from the edge, inside the gap, where one parabolic band of free electrons would hold 4.34×10¹⁵ per cm³. The density-of-states mass is therefore (1.00×10¹⁷/4.34×10¹⁵)^(2/3) = 8.10 mₑ.

With four different tenths of the k-points left out of the fit, though never the two at the edges, the conductivity mass is 30.29, 30.30, 30.31 and 30.39. Its largest change, 0.10 mₑ, is taken as the error from the sampling. BoltzTraP2's four fits and sums, for both carriers, took 19 s on 4 CPUs (AMD EPYC).

Hotter carriers reach further from the edge, where a band is no longer a parabola and other valleys begin:

| Carriers | T (K) | Lightest | Middle | Heaviest | Conductivity mass | Density-of-states mass |
| --- | --- | --- | --- | --- | --- | --- |
| holes | 300 | 7.32 | 10.9 | over 30 | 13.0 | 8.05 |
| holes | 600 | 11.2 | 17.0 | over 30 | 20.1 | 6.63 |
| holes | 900 | 15.3 | 24.3 | over 30 | 28.0 | 5.50 |
| electrons | 300 | 11.6 | over 30 | over 30 | over 30 | 8.10 |
| electrons | 600 | 21.4 | over 30 | over 30 | over 30 | 6.46 |
| electrons | 900 | over 30 | over 30 | over 30 | over 30 | 5.64 |

### The undoped crystal

A band holds carriers as N = 2(m kT/2πħ²)^(3/2) levels at its edge would, with m the density-of-states mass above. Heat then excites nᵢ = √(N_c N_v) exp(−E_g/2kT) of each kind. The gap is 1.182 eV, as these bands have it, with no hybrid's correction, which may make nᵢ too high, and is kept at its value for atoms at rest.

| T (K) | N_c (per cm³) | N_v (per cm³) | E_g/2kT | nᵢ (per cm³) | Fermi level above the valence top (eV) |
| --- | --- | --- | --- | --- | --- |
| 300 | 5.78×10²⁰ | 5.73×10²⁰ | 22.86 | 6.77×10¹⁰ | 0.591 |
| 600 | 1.17×10²¹ | 1.21×10²¹ | 11.43 | 1.29×10¹⁶ | 0.592 |
| 900 | 1.74×10²¹ | 1.68×10²¹ | 7.62 | 8.39×10¹⁷ | 0.590 |

### Limits

A mass's error bar is its largest change when a tenth of the k-points is left out of the fit. That covers the sampling alone, and not the functional or the model. Any open shell's filling is the one in which the run settled, and wasn't compared with others. No Boltzmann mobility is given. Moments that heat has disordered would scatter the carriers and change their bands, which this calculation leaves out. Whether the crystal can be doped is a question for its defects.

## Thermoelectric transport in Cd5Bi6PbO18F6 (F2)

The bands are VASP's, in r²SCAN, with a Hubbard U where the polymorph has one.

The values are those of one ordering, F2-1, which stands for 93% of the polymorph at 300 K. The other orderings are left out, and so is the scattering by disorder. The bands, and any rates of scattering, are those of the calculation of the carriers.

### From the bands alone

The Seebeck coefficient S is the mean entropy that a carrier takes with it, over its charge. It depends on how the time between collisions changes with energy, and not on its size, so with few carriers, all of one kind, the bands nearly settle it. Rigid bands are filled to each doping. Two simple models show how much it hangs on the scattering: one time for all carriers, and a rate in proportion to the density of states, as sound waves give. σ/τ is the conductivity for each second of that one time. A mean S is tr(σS)/tr σ, in which each direction counts by its conductivity, so off-diagonal terms can put it outside the three entries shown. The second model's rate can turn the sign of S, which is that model's doing and no prediction. Where heat excites about as many carriers as the doping gives, electrons and holes cancel in S, which then hangs on the gap and on the ratio of their times.

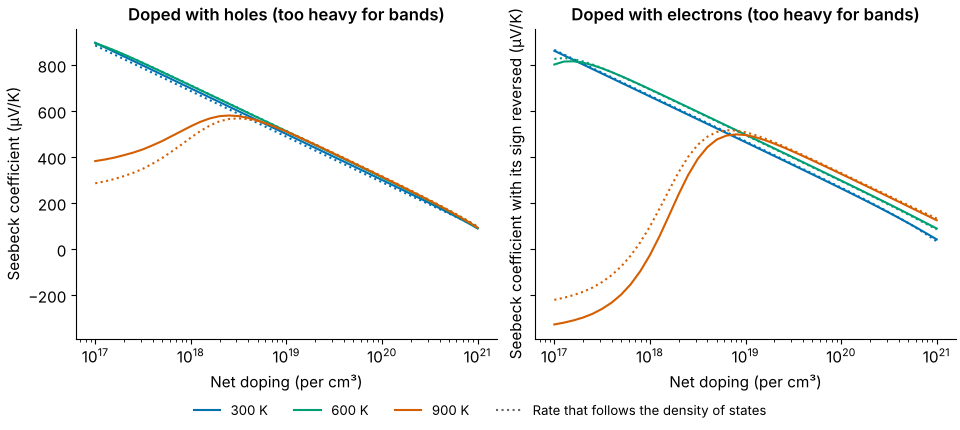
The Seebeck coefficient of Cd5Bi6PbO18F6 (F2) from its bands alone, for grains side by side. Solid lines give every carrier the same time between collisions, and dotted ones a rate of scattering in proportion to the density of states. Where the carriers are too heavy for bands, the values are only formal.

With holes, which are too heavy for band transport, so that these are formal values, BoltzTraP2's sums give the following, with S in μV/K:

| T (K) | Net doping per cm³ | Fermi level into the band (eV) | S xx | S yy | S zz | Mean S | Mean S in the second model | σ/τ (S/(m s)) |
| --- | --- | --- | --- | --- | --- | --- | --- | --- |
| 300 | 10¹⁷ | −0.224 | +895 | +900 | +866 | +897 | +885 | 2.16×10¹⁴ |
| 300 | 3×10¹⁷ | −0.195 | +801 | +806 | +772 | +802 | +791 | 6.49×10¹⁴ |
| 300 | 10¹⁸ | −0.164 | +697 | +702 | +668 | +699 | +687 | 2.16×10¹⁵ |
| 300 | 3×10¹⁸ | −0.136 | +602 | +607 | +573 | +604 | +592 | 6.49×10¹⁵ |
| 300 | 10¹⁹ | −0.104 | +499 | +503 | +470 | +500 | +488 | 2.16×10¹⁶ |
| 300 | 3×10¹⁹ | −0.076 | +404 | +409 | +375 | +405 | +394 | 6.45×10¹⁶ |
| 300 | 10²⁰ | −0.043 | +299 | +304 | +273 | +301 | +291 | 2.12×10¹⁷ |
| 300 | 3×10²⁰ | −0.011 | +202 | +207 | +181 | +204 | +198 | 6.11×10¹⁷ |
| 300 | 10²¹ | +0.034 | +86 | +91 | +74 | +90 | +95 | 1.73×10¹⁸ |
| 600 | 10¹⁷ | −0.485 | +878 | +906 | +855 | +895 | +891 | 1.43×10¹⁴ |
| 600 | 3×10¹⁷ | −0.429 | +809 | +815 | +798 | +813 | +814 | 4.21×10¹⁴ |
| 600 | 10¹⁸ | −0.367 | +708 | +712 | +698 | +711 | +712 | 1.40×10¹⁵ |
| 600 | 3×10¹⁸ | −0.310 | +614 | +617 | +604 | +616 | +617 | 4.20×10¹⁵ |
| 600 | 10¹⁹ | −0.248 | +510 | +513 | +500 | +512 | +514 | 1.40×10¹⁶ |
| 600 | 3×10¹⁹ | −0.191 | +415 | +418 | +405 | +417 | +419 | 4.18×10¹⁶ |
| 600 | 10²⁰ | −0.127 | +310 | +313 | +301 | +312 | +314 | 1.37×10¹⁷ |
| 600 | 3×10²⁰ | −0.066 | +211 | +214 | +203 | +213 | +216 | 3.93×10¹⁷ |
| 600 | 10²¹ | +0.013 | +89 | +93 | +84 | +92 | +97 | 1.09×10¹⁸ |
| 900 | 10¹⁷ | −0.585 | +148 | +620 | +71 | +383 | +286 | 1.17×10¹⁵ |
| 900 | 3×10¹⁷ | −0.576 | +218 | +630 | +146 | +430 | +345 | 1.25×10¹⁵ |
| 900 | 10¹⁸ | −0.546 | +399 | +640 | +359 | +534 | +485 | 1.65×10¹⁵ |
| 900 | 3×10¹⁸ | −0.485 | +541 | +604 | +554 | +579 | +568 | 3.32×10¹⁵ |
| 900 | 10¹⁹ | −0.397 | +504 | +513 | +538 | +511 | +512 | 1.02×10¹⁶ |
| 900 | 3×10¹⁹ | −0.311 | +416 | +420 | +453 | +419 | +421 | 3.01×10¹⁶ |
| 900 | 10²⁰ | −0.216 | +312 | +315 | +350 | +314 | +317 | 9.85×10¹⁶ |
| 900 | 3×10²⁰ | −0.126 | +212 | +215 | +257 | +215 | +218 | 2.82×10¹⁷ |
| 900 | 10²¹ | −0.012 | +90 | +94 | +164 | +94 | +98 | 7.69×10¹⁷ |

With four different tenths of the k-points left out of the fit, the mean S at 300 K and 10¹⁹ holes per cm³ is +500.1, +500.0, +500.1 and +500.0.

With electrons, which are too heavy for band transport, so that these are formal values, BoltzTraP2's sums give the following, with S in μV/K:

| T (K) | Net doping per cm³ | Fermi level into the band (eV) | S xx | S yy | S zz | Mean S | Mean S in the second model | σ/τ (S/(m s)) |
| --- | --- | --- | --- | --- | --- | --- | --- | --- |
| 300 | 10¹⁷ | −0.224 | −862 | −885 | −804 | −862 | −866 | 9.30×10¹³ |
| 300 | 3×10¹⁷ | −0.196 | −767 | −791 | −709 | −767 | −771 | 2.79×10¹⁴ |
| 300 | 10¹⁸ | −0.164 | −663 | −687 | −605 | −664 | −668 | 9.30×10¹⁴ |
| 300 | 3×10¹⁸ | −0.136 | −569 | −592 | −511 | −569 | −573 | 2.79×10¹⁵ |
| 300 | 10¹⁹ | −0.105 | −465 | −489 | −407 | −465 | −469 | 9.27×10¹⁵ |
| 300 | 3×10¹⁹ | −0.076 | −369 | −394 | −312 | −370 | −374 | 2.76×10¹⁶ |
| 300 | 10²⁰ | −0.043 | −263 | −292 | −206 | −264 | −268 | 9.01×10¹⁶ |
| 300 | 3×10²⁰ | −0.010 | −161 | −201 | −109 | −164 | −166 | 2.51×10¹⁷ |
| 300 | 10²¹ | +0.041 | −33 | −113 | −25 | −43 | −34 | 5.85×10¹⁷ |
| 600 | 10¹⁷ | −0.483 | −846 | −552 | −835 | −803 | −827 | 5.49×10¹³ |
| 600 | 3×10¹⁷ | −0.427 | −790 | −784 | −767 | −789 | −790 | 1.56×10¹⁴ |
| 600 | 10¹⁸ | −0.365 | −691 | −727 | −666 | −695 | −694 | 5.18×10¹⁴ |
| 600 | 3×10¹⁸ | −0.308 | −597 | −636 | −572 | −601 | −600 | 1.55×10¹⁵ |
| 600 | 10¹⁹ | −0.246 | −493 | −533 | −468 | −498 | −496 | 5.16×10¹⁵ |
| 600 | 3×10¹⁹ | −0.189 | −398 | −438 | −373 | −403 | −401 | 1.54×10¹⁶ |
| 600 | 10²⁰ | −0.125 | −293 | −334 | −269 | −298 | −296 | 5.00×10¹⁶ |
| 600 | 3×10²⁰ | −0.063 | −196 | −238 | −174 | −201 | −198 | 1.40×10¹⁷ |
| 600 | 10²¹ | +0.015 | −83 | −127 | −71 | −90 | −86 | 3.54×10¹⁷ |
| 900 | 10¹⁷ | −0.588 | +74 | +605 | −7 | +327 | +220 | 1.10×10¹⁵ |
| 900 | 3×10¹⁷ | −0.579 | −2 | +584 | −83 | +265 | +149 | 1.05×10¹⁵ |
| 900 | 10¹⁸ | −0.549 | −235 | +471 | −300 | +26 | −99 | 9.86×10¹⁴ |
| 900 | 3×10¹⁸ | −0.488 | −493 | +25 | −507 | −378 | −443 | 1.32×10¹⁵ |
| 900 | 10¹⁹ | −0.400 | −507 | −437 | −497 | −496 | −508 | 3.50×10¹⁵ |
| 900 | 3×10¹⁹ | −0.314 | −425 | −445 | −412 | −428 | −433 | 1.02×10¹⁶ |
| 900 | 10²⁰ | −0.220 | −323 | −353 | −310 | −327 | −331 | 3.32×10¹⁶ |
| 900 | 3×10²⁰ | −0.130 | −227 | −259 | −215 | −232 | −236 | 9.40×10¹⁶ |
| 900 | 10²¹ | −0.020 | −121 | −150 | −114 | −126 | −134 | 2.54×10¹⁷ |

With four different tenths of the k-points left out of the fit, the mean S at 300 K and 10¹⁹ electrons per cm³ is −464.9, −464.9, −464.9 and −465.1.

### Limits

The error bar on a Seebeck coefficient from the bands alone is its largest change when a tenth of the k-points is left out of the fit. That covers the sampling alone, and not the functional or the model. No Hubbard term is added. The moments were started opposed, as in the lowest of the calculated orders that fit this cell, and the cell ended with 0.0 μB. That state is kept at every temperature. Any open shell's filling is the one in which the run settled, and wasn't compared with others. No power factor is given. Moments that heat has disordered would scatter the carriers and change their bands, which this calculation leaves out. The holes are so heavy that they may hop, and the Seebeck coefficient of a band then doesn't apply. The electrons are so heavy that they may hop, and the Seebeck coefficient of a band then doesn't apply. The bands are taken as rigid, and as they are at 0 K. Whether the crystal can be doped so far, or survives these temperatures, isn't decided here.
